# Simulated properties of K2Ti3Al4SN8, polymorph F3 (part 2 of 2)

The nominal charges in K2Ti3Al4SN8 are K +1, Ti +4, Al +3, S -2 and N -3. A structure search gave the polymorphs and their orderings their names. “The learned potential” is the interatomic potential of that search. PET-MAD and PET-OMat are open learned potentials, and are named wherever they're used. Our DFT code, like VASP, is a plane-wave DFT code. These logs supplement a report on the compound, whose other calculations supply the inputs that aren't derived here.

F1-1, one ordering of polymorph F3, as relaxed in r²SCAN+rVV10 with no U, in fractional coordinates:
P1; a 3.140, b 5.267, c 29.986, α 91.2, β 93.0, γ 90.0
K 0.658 0.713 0.878
K 0.026 0.669 0.610
K 0.710 0.224 0.980
K 0.076 0.186 0.710
Ti 0.759 0.899 0.078
Ti 0.808 0.548 0.167
Ti 0.260 0.403 0.080
Ti 0.308 0.048 0.166
Ti 0.979 0.278 0.516
Ti 0.127 0.205 0.815
Al 0.852 0.911 0.262
Al 0.394 0.756 0.345
Al 0.936 0.929 0.429
Al 0.477 0.783 0.512
Al 0.606 0.691 0.772
Al 0.352 0.412 0.262
Al 0.894 0.256 0.345
Al 0.435 0.433 0.429
S 0.568 0.684 0.695
S 0.165 0.213 0.892
N 0.746 0.556 0.052
N 0.282 0.728 0.125
N 0.821 0.899 0.199
N 0.362 0.751 0.283
N 0.904 0.921 0.366
N 0.446 0.770 0.449
N 0.987 0.941 0.531
N 0.616 0.033 0.793
N 0.245 0.060 0.051
N 0.782 0.226 0.126
N 0.321 0.400 0.200
N 0.862 0.251 0.283
N 0.404 0.421 0.366
N 0.946 0.272 0.450
N 0.489 0.453 0.535
N 0.116 0.537 0.793
K has 5 or 7 S/N at 2.73–3.12 Å; Ti has 4 or 6 S/N at 1.85–2.31 Å; Al has 4 S/N at 1.86–2.30 Å.
By those neighbours, the K polyhedra share corners, edges and faces with one another and form sheets; the Ti polyhedra share corners and edges with one another and form chains and sheets; the Al polyhedra share corners with one another and form chains and sheets. All the bonds between cations and anions together form a three-dimensional network.

F3-1, one ordering of polymorph F3, as relaxed in r²SCAN+rVV10 with no U, in fractional coordinates:
P1; a 3.140, b 5.267, c 29.989, α 91.2, β 93.0, γ 90.1
K 0.794 0.272 0.561
K 0.427 0.318 0.828
K 0.744 0.765 0.458
K 0.377 0.798 0.728
Ti 0.696 0.091 0.360
Ti 0.638 0.441 0.272
Ti 0.195 0.587 0.359
Ti 0.137 0.942 0.272
Ti 0.475 0.710 0.923
Ti 0.325 0.779 0.624
Al 0.601 0.078 0.177
Al 0.059 0.233 0.093
Al 0.518 0.059 0.010
Al 0.976 0.205 0.926
Al 0.846 0.292 0.666
Al 0.101 0.578 0.177
Al 0.559 0.733 0.093
Al 0.018 0.555 0.010
S 0.884 0.301 0.743
S 0.288 0.771 0.547
N 0.709 0.435 0.387
N 0.173 0.262 0.313
N 0.633 0.091 0.239
N 0.091 0.238 0.156
N 0.549 0.067 0.072
N 0.008 0.218 0.990
N 0.467 0.047 0.907
N 0.836 0.950 0.646
N 0.210 0.930 0.388
N 0.673 0.764 0.313
N 0.132 0.590 0.239
N 0.590 0.738 0.156
N 0.049 0.568 0.073
N 0.508 0.717 0.989
N 0.965 0.535 0.903
N 0.336 0.446 0.646
K has 5 or 7 S/N at 2.73–3.11 Å; Ti has 4 or 6 S/N at 1.85–2.31 Å; Al has 4 S/N at 1.86–2.30 Å.
By those neighbours, the K polyhedra share corners, edges and faces with one another and form sheets; the Ti polyhedra share corners and edges with one another and form chains and sheets; the Al polyhedra share corners with one another and form chains and sheets. All the bonds between cations and anions together form a three-dimensional network.

A calculation below may use another cell or other axes, or relax the structure again.

## Valence photoemission of K2Ti3Al4SN8, polymorph F3

An X-ray ejects a valence electron from close to a nucleus, where its orbital is much as in the free atom. So the spectrum is the density of filled states, with each element's s, p, d and f parts weighted by that atomic shell's cross-section: I(E) = Σ (σ/s) × D(E), with s the share that is explained below. The weights fall at different rates as the photons harden, so two photon energies tell the orbitals apart.

The states are from r²SCAN, at a cutoff of 500 eV, on the structure that r²SCAN+rVV10 relaxed, and are repeated in LAK, a meta-GGA of another design, for an error bar. Their energies are Kohn–Sham levels, which put localised bands at too small a binding energy. Spin–orbit splitting, satellites, lifetimes and the angle of emission are left out. Spectra are broadened to 0.6 eV at half height.

A cross-section is for a whole electron, while D(E) counts only the part of each state that lies inside the atoms' spheres. So each cross-section is divided by the share of the free atom's orbital that lies inside the same sphere. That is rough where the share is small, as for a cation's empty outer shells.

Nothing bound by more than 34 eV is shown.

Orderings of polymorph F3: F3-1, P1, 36 atoms, standing for orderings with 76% of the polymorph's weight at 300 K; F3-4, P1, 36 atoms, standing for orderings with 24% of the polymorph's weight at 300 K. Taken as metals: K2Ti3Al4SN8, TiN. Within 0.1 Å F3-1 has the symmetry Cm, so small splittings between sites which that makes alike may be left over from the relaxation. Within 0.1 Å F3-4 has the symmetry Cm, so small splittings between sites which that makes alike may be left over from the relaxation.

For reference, AlN, TiN, K2S and N2 are relaxed in the same way and put through the same calculation. They made up the lowest mixture of competing phases at 0 K in the learned potential of the structure search. DFT may favour another mixture, so a sample that split could hold other phases, with other spectra.

The cross-sections are calculated for free atoms in their ground configurations, in the Hartree–Fock–Slater model, without relativity. For each electron of a shell l they are σ = (4π²αω/3)[l R(l − 1)² + (l + 1) R(l + 1)²]/(2l + 1), with R the radial dipole integral to the continuum. Each orbital is given the cross-section of the element's outermost shell of that kind. Where the filled s or p shell beneath is in the valence too, states within 6 eV of that deep band's peak are given the deep shell's cross-section instead. A d or f part with no such shell in the valence is mostly the neighbours' tails, and gets no weight.

| Shell | Level in the free atom (eV) | Barns per electron at 1.5 keV | Barns per electron at 6 keV | Radius set for the sphere (Å) | Share inside it |
| --- | --- | --- | --- | --- | --- |
| N 2s | -23.1 | 576 | 10.3 | 0.85 | 0.757 |
| N 2p | -11.5 | 28.1 | 0.124 | 0.85 | 0.681 |
| Al 3s | -10.1 | 357 | 10.2 | 1.21 | 0.498 |
| Al 3p | -4.9 | 43.9 | 0.338 | 1.21 | 0.254 |
| S 3s | -20.8 | 975 | 33.4 | 1.1 | 0.783 |
| S 3p | -10.3 | 255 | 2.46 | 1.1 | 0.62 |
| K 4s | -4.2 | 92.7 | 3.65 | 1.45 | 0.0918 |
| K 3s | -40.2 | 1890 | 75.2 | 1.45 | 0.992 |
| K 4p | -2.7 | 19.1 | 0.226 | 1.45 | 0.0236 |
| K 3p | -23.6 | 799 | 9.34 | 1.45 | 0.975 |
| K 3d | -1.8 | 2.96 | 0.00784 | 1.45 | 0.185 |
| Ti 4s | -6.2 | 237 | 10.4 | 1.45 | 0.315 |
| Ti 4p | -3.4 | 58.3 | 0.831 | 1.45 | 0.104 |
| Ti 3d | -8.6 | 90.9 | 0.285 | 1.45 | 0.938 |

### K2Ti3Al4SN8, polymorph F3, ordering F3-1

In r²SCAN, on a 12×7×2 mesh, the Fermi level is at 7.5471 eV. The settings and the last cycles are below, and then, as a sample of VASP's projections, those of the highest filled band at the first k-point. The atoms are 16 N, 8 Al, 2 S, 4 K, 6 Ti, in that order.

```
ENCUT = 500
ISMEAR = 0
SIGMA = 0.1
METAGGA = R2SCAN
LORBIT = 1
RWIGS = 0.85 1.21 1.1 1.45 1.45

       N       E                     dE             d eps       ncg     rms          rms(c)
DAV:  13    -0.395361856040E+03    0.61651E-04   -0.16796E-04 29584   0.123E-01    0.308E-02
DAV:  14    -0.395361845670E+03    0.10370E-04   -0.14398E-04 30512   0.828E-02
   1 F= -.39536185E+03 E0= -.39535471E+03  d E =-.142667E-01

band   111 # energy    7.49514884 # occ.  1.53707818
ion      s     py     pz     px    dxy    dyz    dz2    dxz  x2-y2  fy3x2   fxyz   fyz2    fz3   fxz2   fzx2    fx3    tot
    1  0.000  0.000  0.000  0.000  0.000  0.000  0.000  0.000  0.000  0.000  0.000  0.000  0.000  0.000  0.000  0.000  0.000
    2  0.000  0.000  0.000  0.000  0.000  0.000  0.000  0.000  0.000  0.000  0.000  0.000  0.000  0.000  0.000  0.000  0.000
    3  0.000  0.000  0.000  0.000  0.000  0.000  0.000  0.000  0.000  0.000  0.000  0.000  0.000  0.000  0.000  0.000  0.000
    4  0.000  0.000  0.000  0.000  0.000  0.000  0.000  0.000  0.000  0.000  0.000  0.000  0.000  0.000  0.000  0.000  0.000
    5  0.000  0.000  0.000  0.000  0.000  0.000  0.000  0.000  0.000  0.000  0.000  0.000  0.000  0.000  0.000  0.000  0.000
    6  0.000  0.000  0.000  0.000  0.000  0.000  0.000  0.000  0.000  0.000  0.000  0.000  0.000  0.000  0.000  0.000  0.000
    7  0.000  0.000  0.000  0.000  0.000  0.000  0.000  0.000  0.000  0.000  0.000  0.000  0.000  0.000  0.000  0.000  0.000
    8  0.000  0.000  0.000  0.006  0.000  0.000  0.000  0.000  0.000  0.000  0.000  0.000  0.000  0.000  0.000  0.000  0.007
    9  0.000  0.000  0.000  0.000  0.000  0.000  0.000  0.000  0.000  0.000  0.000  0.000  0.000  0.000  0.000  0.000  0.000
   10  0.000  0.000  0.000  0.000  0.000  0.000  0.000  0.000  0.000  0.000  0.000  0.000  0.000  0.000  0.000  0.000  0.000
   11  0.000  0.000  0.000  0.000  0.000  0.000  0.000  0.000  0.000  0.000  0.000  0.000  0.000  0.000  0.000  0.000  0.000
   12  0.000  0.000  0.000  0.000  0.000  0.000  0.000  0.000  0.000  0.000  0.000  0.000  0.000  0.000  0.000  0.000  0.000
   13  0.000  0.000  0.000  0.000  0.000  0.000  0.000  0.000  0.000  0.000  0.000  0.000  0.000  0.000  0.000  0.000  0.000
   14  0.000  0.000  0.000  0.000  0.000  0.000  0.000  0.000  0.000  0.000  0.000  0.000  0.000  0.000  0.000  0.000  0.000
   15  0.000  0.000  0.000  0.000  0.000  0.000  0.000  0.000  0.000  0.000  0.000  0.000  0.000  0.000  0.000  0.000  0.000
   16  0.000  0.000  0.000  0.002  0.000  0.000  0.000  0.000  0.000  0.000  0.000  0.000  0.000  0.000  0.000  0.000  0.003
   17  0.000  0.000  0.000  0.000  0.000  0.000  0.000  0.000  0.000  0.000  0.000  0.000  0.000  0.000  0.000  0.000  0.000
   18  0.000  0.000  0.000  0.000  0.000  0.000  0.000  0.000  0.000  0.000  0.000  0.000  0.000  0.000  0.000  0.000  0.000
   19  0.000  0.000  0.000  0.000  0.000  0.000  0.000  0.000  0.000  0.000  0.000  0.000  0.000  0.000  0.000  0.000  0.000
   20  0.000  0.000  0.000  0.000  0.000  0.000  0.000  0.000  0.000  0.000  0.000  0.000  0.000  0.000  0.000  0.000  0.000
   21  0.000  0.000  0.000  0.003  0.000  0.000  0.000  0.000  0.000  0.000  0.000  0.000  0.000  0.000  0.000  0.000  0.003
   22  0.000  0.000  0.000  0.000  0.000  0.000  0.000  0.000  0.000  0.000  0.000  0.000  0.000  0.000  0.000  0.000  0.000
   23  0.000  0.000  0.000  0.000  0.000  0.000  0.000  0.000  0.000  0.000  0.000  0.000  0.000  0.000  0.000  0.000  0.000
   24  0.000  0.000  0.000  0.000  0.000  0.000  0.000  0.000  0.000  0.000  0.000  0.000  0.000  0.000  0.000  0.000  0.000
   25  0.000  0.000  0.000  0.012  0.000  0.000  0.000  0.000  0.000  0.000  0.000  0.000  0.000  0.000  0.000  0.000  0.012
   26  0.000  0.000  0.000  0.477  0.000  0.000  0.000  0.001  0.000  0.000  0.000  0.000  0.000  0.001  0.000  0.000  0.479
   27  0.000  0.000  0.000  0.003  0.000  0.000  0.000  0.000  0.000  0.000  0.000  0.000  0.000  0.000  0.000  0.002  0.005
   28  0.000  0.000  0.000  0.000  0.000  0.000  0.000  0.000  0.000  0.000  0.000  0.000  0.000  0.000  0.000  0.000  0.000
   29  0.000  0.000  0.000  0.000  0.000  0.000  0.000  0.002  0.000  0.000  0.000  0.000  0.000  0.000  0.000  0.000  0.003
   30  0.000  0.000  0.000  0.000  0.000  0.000  0.000  0.000  0.000  0.000  0.000  0.000  0.000  0.000  0.000  0.000  0.000
   31  0.000  0.000  0.000  0.000  0.000  0.000  0.000  0.000  0.000  0.000  0.000  0.000  0.000  0.000  0.000  0.000  0.000
   32  0.000  0.000  0.000  0.000  0.000  0.000  0.000  0.000  0.000  0.000  0.000  0.000  0.000  0.000  0.000  0.000  0.000
   33  0.000  0.000  0.000  0.000  0.000  0.000  0.000  0.000  0.000  0.000  0.000  0.000  0.000  0.000  0.000  0.000  0.000
   34  0.000  0.000  0.000  0.000  0.000  0.000  0.000  0.000  0.000  0.000  0.000  0.000  0.000  0.000  0.000  0.000  0.000
   35  0.000  0.000  0.000  0.000  0.000  0.000  0.000  0.000  0.000  0.000  0.000  0.000  0.000  0.000  0.000  0.000  0.000
   36  0.000  0.000  0.000  0.008  0.027  0.000  0.000  0.131  0.000  0.000  0.000  0.000  0.000  0.003  0.000  0.001  0.169
tot    0.000  0.000  0.000  0.513  0.027  0.000  0.000  0.134  0.000  0.000  0.000  0.000  0.000  0.004  0.000  0.003  0.682
```

In LAK, on a 12×7×2 mesh, the Fermi level is at 7.7172 eV. The settings and the last cycles are below, and then, as a sample of VASP's projections, those of the highest filled band at the first k-point. The atoms are 16 N, 8 Al, 2 S, 4 K, 6 Ti, in that order.

```
ENCUT = 500
ISMEAR = 0
SIGMA = 0.1
METAGGA = LAK
LORBIT = 1
RWIGS = 0.85 1.21 1.1 1.45 1.45

       N       E                     dE             d eps       ncg     rms          rms(c)
DAV:  14    -0.233858320558E+03    0.27439E-03   -0.49292E-04 36656   0.153E-01    0.218E-02
DAV:  15    -0.233858335876E+03   -0.15318E-04   -0.21407E-04 33264   0.908E-02
   1 F= -.23385834E+03 E0= -.23385134E+03  d E =-.139862E-01

band   111 # energy    7.65838953 # occ.  1.59411709
ion      s     py     pz     px    dxy    dyz    dz2    dxz  x2-y2  fy3x2   fxyz   fyz2    fz3   fxz2   fzx2    fx3    tot
    1  0.000  0.000  0.000  0.000  0.000  0.000  0.000  0.000  0.000  0.000  0.000  0.000  0.000  0.000  0.000  0.000  0.000
    2  0.000  0.000  0.000  0.000  0.000  0.000  0.000  0.000  0.000  0.000  0.000  0.000  0.000  0.000  0.000  0.000  0.000
    3  0.000  0.000  0.000  0.000  0.000  0.000  0.000  0.000  0.000  0.000  0.000  0.000  0.000  0.000  0.000  0.000  0.000
    4  0.000  0.000  0.000  0.000  0.000  0.000  0.000  0.000  0.000  0.000  0.000  0.000  0.000  0.000  0.000  0.000  0.000
    5  0.000  0.000  0.000  0.000  0.000  0.000  0.000  0.000  0.000  0.000  0.000  0.000  0.000  0.000  0.000  0.000  0.000
    6  0.000  0.000  0.000  0.000  0.000  0.000  0.000  0.000  0.000  0.000  0.000  0.000  0.000  0.000  0.000  0.000  0.000
    7  0.000  0.000  0.000  0.000  0.000  0.000  0.000  0.000  0.000  0.000  0.000  0.000  0.000  0.000  0.000  0.000  0.000
    8  0.000  0.000  0.000  0.006  0.000  0.000  0.000  0.000  0.000  0.000  0.000  0.000  0.000  0.000  0.000  0.000  0.007
    9  0.000  0.000  0.000  0.000  0.000  0.000  0.000  0.000  0.000  0.000  0.000  0.000  0.000  0.000  0.000  0.000  0.000
   10  0.000  0.000  0.000  0.000  0.000  0.000  0.000  0.000  0.000  0.000  0.000  0.000  0.000  0.000  0.000  0.000  0.000
   11  0.000  0.000  0.000  0.000  0.000  0.000  0.000  0.000  0.000  0.000  0.000  0.000  0.000  0.000  0.000  0.000  0.000
   12  0.000  0.000  0.000  0.000  0.000  0.000  0.000  0.000  0.000  0.000  0.000  0.000  0.000  0.000  0.000  0.000  0.000
   13  0.000  0.000  0.000  0.000  0.000  0.000  0.000  0.000  0.000  0.000  0.000  0.000  0.000  0.000  0.000  0.000  0.000
   14  0.000  0.000  0.000  0.000  0.000  0.000  0.000  0.000  0.000  0.000  0.000  0.000  0.000  0.000  0.000  0.000  0.000
   15  0.000  0.000  0.000  0.000  0.000  0.000  0.000  0.000  0.000  0.000  0.000  0.000  0.000  0.000  0.000  0.000  0.000
   16  0.000  0.000  0.000  0.002  0.000  0.000  0.000  0.000  0.000  0.000  0.000  0.000  0.000  0.000  0.000  0.000  0.002
   17  0.000  0.000  0.000  0.000  0.000  0.000  0.000  0.000  0.000  0.000  0.000  0.000  0.000  0.000  0.000  0.000  0.000
   18  0.000  0.000  0.000  0.000  0.000  0.000  0.000  0.000  0.000  0.000  0.000  0.000  0.000  0.000  0.000  0.000  0.000
   19  0.000  0.000  0.000  0.000  0.000  0.000  0.000  0.000  0.000  0.000  0.000  0.000  0.000  0.000  0.000  0.000  0.000
   20  0.000  0.000  0.000  0.000  0.000  0.000  0.000  0.000  0.000  0.000  0.000  0.000  0.000  0.000  0.000  0.000  0.000
   21  0.000  0.000  0.000  0.002  0.000  0.000  0.000  0.000  0.000  0.000  0.000  0.000  0.000  0.000  0.000  0.000  0.003
   22  0.000  0.000  0.000  0.000  0.000  0.000  0.000  0.000  0.000  0.000  0.000  0.000  0.000  0.000  0.000  0.000  0.000
   23  0.000  0.000  0.000  0.000  0.000  0.000  0.000  0.000  0.000  0.000  0.000  0.000  0.000  0.000  0.000  0.000  0.000
   24  0.000  0.000  0.000  0.000  0.000  0.000  0.000  0.000  0.000  0.000  0.000  0.000  0.000  0.000  0.000  0.000  0.000
   25  0.000  0.000  0.000  0.012  0.000  0.000  0.000  0.000  0.000  0.000  0.000  0.000  0.000  0.000  0.000  0.000  0.012
   26  0.000  0.000  0.000  0.490  0.000  0.000  0.000  0.001  0.000  0.000  0.000  0.000  0.000  0.001  0.000  0.000  0.492
   27  0.000  0.000  0.000  0.003  0.000  0.000  0.000  0.000  0.000  0.000  0.000  0.000  0.000  0.000  0.000  0.002  0.005
   28  0.000  0.000  0.000  0.000  0.000  0.000  0.000  0.000  0.000  0.000  0.000  0.000  0.000  0.000  0.000  0.000  0.000
   29  0.000  0.000  0.000  0.001  0.000  0.000  0.000  0.003  0.000  0.000  0.000  0.000  0.000  0.000  0.000  0.000  0.003
   30  0.000  0.000  0.000  0.000  0.000  0.000  0.000  0.000  0.000  0.000  0.000  0.000  0.000  0.000  0.000  0.000  0.000
   31  0.000  0.000  0.000  0.000  0.000  0.000  0.000  0.000  0.000  0.000  0.000  0.000  0.000  0.000  0.000  0.000  0.000
   32  0.000  0.000  0.000  0.000  0.000  0.000  0.000  0.000  0.000  0.000  0.000  0.000  0.000  0.000  0.000  0.000  0.000
   33  0.000  0.000  0.000  0.000  0.000  0.000  0.000  0.000  0.000  0.000  0.000  0.000  0.000  0.000  0.000  0.000  0.000
   34  0.000  0.000  0.000  0.000  0.000  0.000  0.000  0.000  0.000  0.000  0.000  0.000  0.000  0.000  0.000  0.000  0.000
   35  0.000  0.000  0.000  0.000  0.000  0.000  0.000  0.000  0.000  0.000  0.000  0.000  0.000  0.000  0.000  0.000  0.000
   36  0.000  0.000  0.000  0.008  0.023  0.000  0.000  0.115  0.000  0.000  0.000  0.000  0.000  0.003  0.000  0.000  0.149
tot    0.000  0.000  0.000  0.524  0.023  0.000  0.000  0.118  0.000  0.000  0.000  0.000  0.000  0.004  0.000  0.003  0.673
```

The filled states of r²SCAN, per eV and atom, summed from VASP's projections with a Gaussian of standard deviation 0.15 eV, and the two spectra in barns per eV and atom, are below. Rows with next to no filled states are left out.

| Binding energy (eV) | N s | N p | Al s | Al p | Al d | Al f | S s | S p | K s | K p | K d | Ti s | Ti p | Ti d | Ti f | At 1.5 keV | At 6 keV |
| --- | --- | --- | --- | --- | --- | --- | --- | --- | --- | --- | --- | --- | --- | --- | --- | --- | --- |
| -0.4 | 0.000 | 0.000 | 0.000 | 0.000 | 0.000 | 0.000 | 0.000 | 0.000 | 0.000 | 0.000 | 0.000 | 0.000 | 0.000 | 0.000 | 0.000 | 0.572 | 0.00569 |
| -0.2 | 0.000 | 0.001 | 0.000 | 0.000 | 0.000 | 0.000 | 0.000 | 0.001 | 0.000 | 0.000 | 0.000 | 0.000 | 0.000 | 0.004 | 0.000 | 1.91 | 0.0191 |
| 0.0 | 0.000 | 0.002 | 0.000 | 0.000 | 0.000 | 0.000 | 0.000 | 0.006 | 0.000 | 0.000 | 0.000 | 0.000 | 0.000 | 0.009 | 0.000 | 4.32 | 0.0438 |
| 0.2 | 0.000 | 0.001 | 0.000 | 0.000 | 0.000 | 0.000 | 0.000 | 0.016 | 0.000 | 0.000 | 0.000 | 0.000 | 0.000 | 0.005 | 0.000 | 6.87 | 0.0703 |
| 0.4 | 0.000 | 0.001 | 0.000 | 0.000 | 0.000 | 0.000 | 0.000 | 0.023 | 0.000 | 0.000 | 0.001 | 0.000 | 0.000 | 0.003 | 0.000 | 7.39 | 0.0761 |
| 0.6 | 0.000 | 0.000 | 0.000 | 0.000 | 0.000 | 0.000 | 0.000 | 0.010 | 0.000 | 0.000 | 0.000 | 0.000 | 0.000 | 0.002 | 0.000 | 5.12 | 0.053 |
| 0.8 | 0.000 | 0.000 | 0.000 | 0.000 | 0.000 | 0.000 | 0.000 | 0.001 | 0.000 | 0.000 | 0.000 | 0.000 | 0.000 | 0.000 | 0.000 | 2.88 | 0.0309 |
| 1.0 | 0.000 | 0.000 | 0.000 | 0.000 | 0.000 | 0.000 | 0.000 | 0.003 | 0.000 | 0.000 | 0.000 | 0.000 | 0.000 | 0.000 | 0.000 | 3.56 | 0.0408 |
| 1.2 | 0.000 | 0.001 | 0.000 | 0.000 | 0.000 | 0.000 | 0.000 | 0.017 | 0.000 | 0.000 | 0.001 | 0.000 | 0.000 | 0.001 | 0.000 | 6.1 | 0.0708 |
| 1.4 | 0.000 | 0.004 | 0.000 | 0.000 | 0.000 | 0.000 | 0.001 | 0.019 | 0.000 | 0.000 | 0.001 | 0.000 | 0.000 | 0.001 | 0.001 | 6.99 | 0.0806 |
| 1.6 | 0.000 | 0.020 | 0.000 | 0.000 | 0.000 | 0.000 | 0.000 | 0.004 | 0.000 | 0.000 | 0.000 | 0.000 | 0.001 | 0.003 | 0.002 | 6.26 | 0.0708 |
| 1.8 | 0.000 | 0.042 | 0.000 | 0.001 | 0.001 | 0.000 | 0.000 | 0.002 | 0.000 | 0.000 | 0.000 | 0.000 | 0.003 | 0.007 | 0.005 | 7.5 | 0.0843 |
| 2.0 | 0.000 | 0.043 | 0.000 | 0.001 | 0.001 | 0.000 | 0.000 | 0.010 | 0.000 | 0.000 | 0.001 | 0.000 | 0.003 | 0.008 | 0.004 | 12.9 | 0.147 |
| 2.2 | 0.000 | 0.064 | 0.000 | 0.000 | 0.001 | 0.000 | 0.000 | 0.030 | 0.000 | 0.001 | 0.002 | 0.001 | 0.004 | 0.015 | 0.005 | 22 | 0.253 |
| 2.4 | 0.001 | 0.111 | 0.000 | 0.001 | 0.002 | 0.000 | 0.000 | 0.042 | 0.000 | 0.002 | 0.003 | 0.002 | 0.010 | 0.026 | 0.008 | 31.6 | 0.368 |
| 2.6 | 0.001 | 0.142 | 0.000 | 0.001 | 0.003 | 0.001 | 0.000 | 0.039 | 0.000 | 0.002 | 0.003 | 0.002 | 0.015 | 0.034 | 0.010 | 39.3 | 0.469 |
| 2.8 | 0.001 | 0.154 | 0.000 | 0.003 | 0.005 | 0.001 | 0.000 | 0.041 | 0.000 | 0.003 | 0.003 | 0.004 | 0.018 | 0.038 | 0.009 | 46.9 | 0.583 |
| 3.0 | 0.001 | 0.183 | 0.000 | 0.006 | 0.008 | 0.001 | 0.000 | 0.057 | 0.001 | 0.004 | 0.004 | 0.006 | 0.020 | 0.045 | 0.008 | 55.7 | 0.71 |
| 3.2 | 0.002 | 0.212 | 0.001 | 0.012 | 0.013 | 0.002 | 0.000 | 0.060 | 0.001 | 0.004 | 0.004 | 0.007 | 0.018 | 0.055 | 0.007 | 63.9 | 0.817 |
| 3.4 | 0.002 | 0.286 | 0.001 | 0.022 | 0.021 | 0.003 | 0.000 | 0.062 | 0.001 | 0.004 | 0.003 | 0.008 | 0.019 | 0.077 | 0.007 | 71 | 0.903 |
| 3.6 | 0.002 | 0.355 | 0.002 | 0.034 | 0.025 | 0.004 | 0.000 | 0.060 | 0.002 | 0.003 | 0.003 | 0.009 | 0.020 | 0.097 | 0.008 | 75 | 0.949 |
| 3.8 | 0.002 | 0.345 | 0.003 | 0.038 | 0.023 | 0.004 | 0.000 | 0.049 | 0.002 | 0.003 | 0.002 | 0.008 | 0.018 | 0.099 | 0.007 | 73.2 | 0.933 |
| 4.0 | 0.002 | 0.323 | 0.005 | 0.038 | 0.020 | 0.004 | 0.000 | 0.034 | 0.001 | 0.002 | 0.002 | 0.007 | 0.017 | 0.094 | 0.006 | 68.5 | 0.899 |
| 4.2 | 0.002 | 0.311 | 0.006 | 0.037 | 0.018 | 0.003 | 0.000 | 0.023 | 0.001 | 0.002 | 0.001 | 0.009 | 0.016 | 0.096 | 0.006 | 66.1 | 0.909 |
| 4.4 | 0.002 | 0.325 | 0.007 | 0.036 | 0.017 | 0.003 | 0.000 | 0.021 | 0.001 | 0.002 | 0.001 | 0.011 | 0.017 | 0.117 | 0.007 | 66.6 | 0.945 |
| 4.6 | 0.002 | 0.333 | 0.008 | 0.035 | 0.015 | 0.003 | 0.001 | 0.019 | 0.001 | 0.002 | 0.001 | 0.010 | 0.018 | 0.142 | 0.007 | 65.6 | 0.933 |
| 4.8 | 0.002 | 0.295 | 0.008 | 0.034 | 0.012 | 0.002 | 0.000 | 0.011 | 0.001 | 0.001 | 0.001 | 0.008 | 0.017 | 0.130 | 0.005 | 60.1 | 0.857 |
| 5.0 | 0.002 | 0.223 | 0.008 | 0.028 | 0.008 | 0.002 | 0.000 | 0.007 | 0.001 | 0.001 | 0.001 | 0.006 | 0.017 | 0.093 | 0.004 | 53.8 | 0.8 |
| 5.2 | 0.003 | 0.208 | 0.009 | 0.028 | 0.008 | 0.001 | 0.000 | 0.007 | 0.001 | 0.001 | 0.001 | 0.009 | 0.019 | 0.076 | 0.003 | 50.1 | 0.807 |
| 5.4 | 0.003 | 0.193 | 0.009 | 0.028 | 0.008 | 0.001 | 0.000 | 0.003 | 0.000 | 0.001 | 0.000 | 0.011 | 0.018 | 0.062 | 0.003 | 47.2 | 0.82 |
| 5.6 | 0.004 | 0.161 | 0.008 | 0.022 | 0.007 | 0.001 | 0.000 | 0.001 | 0.000 | 0.001 | 0.000 | 0.010 | 0.016 | 0.052 | 0.002 | 44.1 | 0.821 |
| 5.8 | 0.004 | 0.151 | 0.009 | 0.018 | 0.006 | 0.001 | 0.000 | 0.000 | 0.000 | 0.000 | 0.000 | 0.012 | 0.015 | 0.053 | 0.002 | 42.8 | 0.858 |
| 6.0 | 0.005 | 0.141 | 0.012 | 0.018 | 0.006 | 0.001 | 0.000 | 0.001 | 0.000 | 0.000 | 0.000 | 0.014 | 0.011 | 0.047 | 0.002 | 43.2 | 0.927 |
| 6.2 | 0.006 | 0.125 | 0.017 | 0.017 | 0.005 | 0.001 | 0.001 | 0.003 | 0.000 | 0.001 | 0.000 | 0.013 | 0.008 | 0.038 | 0.002 | 43.2 | 0.971 |
| 6.4 | 0.005 | 0.104 | 0.019 | 0.015 | 0.004 | 0.001 | 0.001 | 0.003 | 0.000 | 0.001 | 0.000 | 0.011 | 0.006 | 0.030 | 0.002 | 41.5 | 0.957 |
| 6.6 | 0.005 | 0.095 | 0.018 | 0.014 | 0.004 | 0.001 | 0.001 | 0.002 | 0.000 | 0.000 | 0.000 | 0.009 | 0.005 | 0.025 | 0.001 | 39.9 | 0.934 |
| 6.8 | 0.005 | 0.103 | 0.021 | 0.016 | 0.004 | 0.001 | 0.000 | 0.001 | 0.000 | 0.000 | 0.000 | 0.010 | 0.005 | 0.026 | 0.001 | 39.7 | 0.939 |
| 7.0 | 0.006 | 0.097 | 0.025 | 0.015 | 0.005 | 0.001 | 0.000 | 0.000 | 0.000 | 0.000 | 0.000 | 0.009 | 0.004 | 0.021 | 0.001 | 39 | 0.928 |
| 7.2 | 0.006 | 0.083 | 0.029 | 0.013 | 0.005 | 0.001 | 0.000 | 0.000 | 0.000 | 0.000 | 0.000 | 0.004 | 0.003 | 0.013 | 0.001 | 36.9 | 0.871 |
| 7.4 | 0.005 | 0.074 | 0.030 | 0.013 | 0.004 | 0.001 | 0.000 | 0.000 | 0.000 | 0.000 | 0.000 | 0.002 | 0.002 | 0.008 | 0.001 | 34.4 | 0.807 |
| 7.6 | 0.004 | 0.070 | 0.030 | 0.013 | 0.004 | 0.001 | 0.000 | 0.000 | 0.000 | 0.000 | 0.000 | 0.001 | 0.001 | 0.006 | 0.000 | 33 | 0.772 |
| 7.8 | 0.004 | 0.072 | 0.033 | 0.014 | 0.004 | 0.001 | 0.000 | 0.000 | 0.000 | 0.000 | 0.000 | 0.000 | 0.001 | 0.006 | 0.000 | 31.8 | 0.745 |
| 8.0 | 0.003 | 0.064 | 0.030 | 0.013 | 0.003 | 0.001 | 0.000 | 0.000 | 0.000 | 0.000 | 0.000 | 0.000 | 0.001 | 0.005 | 0.000 | 28.3 | 0.666 |
| 8.2 | 0.002 | 0.047 | 0.023 | 0.010 | 0.002 | 0.001 | 0.000 | 0.000 | 0.000 | 0.000 | 0.000 | 0.000 | 0.001 | 0.003 | 0.000 | 22 | 0.52 |
| 8.4 | 0.001 | 0.029 | 0.014 | 0.006 | 0.001 | 0.000 | 0.000 | 0.000 | 0.000 | 0.000 | 0.000 | 0.000 | 0.000 | 0.002 | 0.000 | 14.6 | 0.347 |
| 8.6 | 0.000 | 0.015 | 0.008 | 0.003 | 0.001 | 0.000 | 0.000 | 0.000 | 0.000 | 0.000 | 0.000 | 0.000 | 0.000 | 0.001 | 0.000 | 8.14 | 0.195 |
| 8.8 | 0.000 | 0.005 | 0.002 | 0.001 | 0.000 | 0.000 | 0.000 | 0.000 | 0.000 | 0.000 | 0.000 | 0.000 | 0.000 | 0.000 | 0.000 | 3.61 | 0.0867 |
| 9.0 | 0.000 | 0.001 | 0.000 | 0.000 | 0.000 | 0.000 | 0.000 | 0.000 | 0.000 | 0.000 | 0.000 | 0.000 | 0.000 | 0.000 | 0.000 | 1.16 | 0.0279 |
| 12.0 | 0.000 | 0.000 | 0.000 | 0.000 | 0.000 | 0.000 | 0.002 | 0.000 | 0.000 | 0.000 | 0.000 | 0.000 | 0.000 | 0.000 | 0.000 | 11.4 | 0.379 |
| 12.2 | 0.000 | 0.000 | 0.000 | 0.000 | 0.000 | 0.000 | 0.018 | 0.000 | 0.000 | 0.001 | 0.000 | 0.000 | 0.000 | 0.000 | 0.000 | 32 | 1.06 |
| 12.4 | 0.000 | 0.000 | 0.000 | 0.000 | 0.000 | 0.000 | 0.048 | 0.000 | 0.000 | 0.003 | 0.000 | 0.000 | 0.001 | 0.001 | 0.000 | 61 | 2 |
| 12.6 | 0.000 | 0.000 | 0.001 | 0.001 | 0.000 | 0.000 | 0.072 | 0.000 | 0.000 | 0.008 | 0.000 | 0.000 | 0.001 | 0.001 | 0.000 | 85 | 2.75 |
| 12.8 | 0.001 | 0.000 | 0.001 | 0.001 | 0.000 | 0.000 | 0.074 | 0.000 | 0.000 | 0.012 | 0.000 | 0.000 | 0.001 | 0.001 | 0.000 | 91.1 | 2.91 |
| 13.0 | 0.001 | 0.000 | 0.000 | 0.001 | 0.000 | 0.000 | 0.058 | 0.000 | 0.000 | 0.012 | 0.000 | 0.000 | 0.001 | 0.001 | 0.000 | 77.1 | 2.44 |
| 13.2 | 0.001 | 0.000 | 0.000 | 0.000 | 0.000 | 0.000 | 0.035 | 0.000 | 0.000 | 0.007 | 0.000 | 0.000 | 0.000 | 0.000 | 0.000 | 51.6 | 1.62 |
| 13.4 | 0.000 | 0.000 | 0.000 | 0.000 | 0.000 | 0.000 | 0.014 | 0.000 | 0.000 | 0.002 | 0.000 | 0.000 | 0.000 | 0.000 | 0.000 | 26.6 | 0.84 |
| 13.6 | 0.000 | 0.000 | 0.000 | 0.000 | 0.000 | 0.000 | 0.003 | 0.000 | 0.000 | 0.000 | 0.000 | 0.000 | 0.000 | 0.000 | 0.000 | 10.3 | 0.325 |
| 14.0 | 0.001 | 0.000 | 0.000 | 0.000 | 0.000 | 0.000 | 0.000 | 0.000 | 0.000 | 0.000 | 0.000 | 0.000 | 0.000 | 0.000 | 0.000 | 15.4 | 0.254 |
| 14.2 | 0.019 | 0.000 | 0.000 | 0.000 | 0.000 | 0.000 | 0.000 | 0.000 | 0.000 | 0.011 | 0.000 | 0.001 | 0.002 | 0.003 | 0.001 | 52.5 | 0.838 |
| 14.4 | 0.094 | 0.001 | 0.000 | 0.000 | 0.000 | 0.000 | 0.001 | 0.000 | 0.000 | 0.050 | 0.000 | 0.004 | 0.011 | 0.013 | 0.003 | 117 | 1.82 |
| 14.6 | 0.126 | 0.001 | 0.000 | 0.001 | 0.000 | 0.000 | 0.001 | 0.000 | 0.000 | 0.094 | 0.000 | 0.005 | 0.014 | 0.017 | 0.004 | 193 | 2.85 |
| 14.8 | 0.099 | 0.000 | 0.001 | 0.003 | 0.001 | 0.000 | 0.001 | 0.000 | 0.000 | 0.217 | 0.000 | 0.003 | 0.008 | 0.010 | 0.002 | 279 | 3.87 |
| 15.0 | 0.080 | 0.000 | 0.002 | 0.003 | 0.001 | 0.000 | 0.001 | 0.000 | 0.000 | 0.375 | 0.000 | 0.002 | 0.006 | 0.007 | 0.002 | 381 | 5.09 |
| 15.2 | 0.122 | 0.000 | 0.002 | 0.004 | 0.002 | 0.000 | 0.003 | 0.000 | 0.000 | 0.492 | 0.000 | 0.002 | 0.011 | 0.010 | 0.003 | 472 | 6.36 |
| 15.4 | 0.216 | 0.001 | 0.002 | 0.007 | 0.003 | 0.000 | 0.005 | 0.000 | 0.000 | 0.462 | 0.000 | 0.004 | 0.019 | 0.020 | 0.005 | 504 | 7 |
| 15.6 | 0.217 | 0.001 | 0.002 | 0.007 | 0.003 | 0.000 | 0.003 | 0.000 | 0.000 | 0.318 | 0.000 | 0.007 | 0.016 | 0.022 | 0.004 | 475 | 6.84 |
| 15.8 | 0.221 | 0.001 | 0.003 | 0.009 | 0.004 | 0.001 | 0.003 | 0.000 | 0.000 | 0.299 | 0.000 | 0.010 | 0.014 | 0.020 | 0.003 | 432 | 6.4 |
| 16.0 | 0.210 | 0.001 | 0.006 | 0.013 | 0.005 | 0.001 | 0.003 | 0.000 | 0.000 | 0.271 | 0.000 | 0.009 | 0.010 | 0.012 | 0.002 | 384 | 5.8 |
| 16.2 | 0.187 | 0.001 | 0.008 | 0.014 | 0.006 | 0.001 | 0.002 | 0.000 | 0.000 | 0.177 | 0.000 | 0.007 | 0.007 | 0.006 | 0.001 | 321 | 4.99 |
| 16.4 | 0.193 | 0.001 | 0.009 | 0.016 | 0.007 | 0.001 | 0.001 | 0.000 | 0.000 | 0.113 | 0.000 | 0.007 | 0.005 | 0.004 | 0.001 | 260 | 4.21 |
| 16.6 | 0.176 | 0.001 | 0.009 | 0.015 | 0.006 | 0.001 | 0.000 | 0.000 | 0.000 | 0.061 | 0.000 | 0.007 | 0.004 | 0.003 | 0.001 | 212 | 3.56 |
| 16.8 | 0.155 | 0.001 | 0.011 | 0.013 | 0.005 | 0.001 | 0.000 | 0.000 | 0.000 | 0.049 | 0.000 | 0.006 | 0.003 | 0.003 | 0.001 | 172 | 2.98 |
| 17.0 | 0.125 | 0.001 | 0.012 | 0.010 | 0.004 | 0.001 | 0.000 | 0.000 | 0.000 | 0.033 | 0.000 | 0.005 | 0.003 | 0.002 | 0.001 | 134 | 2.38 |
| 17.2 | 0.090 | 0.001 | 0.011 | 0.006 | 0.002 | 0.001 | 0.000 | 0.000 | 0.000 | 0.009 | 0.000 | 0.003 | 0.002 | 0.001 | 0.000 | 96 | 1.77 |
| 17.4 | 0.065 | 0.000 | 0.010 | 0.004 | 0.001 | 0.001 | 0.000 | 0.000 | 0.000 | 0.002 | 0.000 | 0.002 | 0.001 | 0.001 | 0.000 | 66.7 | 1.27 |
| 17.6 | 0.046 | 0.000 | 0.009 | 0.003 | 0.001 | 0.001 | 0.000 | 0.000 | 0.000 | 0.001 | 0.000 | 0.001 | 0.001 | 0.000 | 0.000 | 48.5 | 0.942 |
| 17.8 | 0.040 | 0.000 | 0.008 | 0.002 | 0.001 | 0.001 | 0.000 | 0.000 | 0.000 | 0.000 | 0.000 | 0.001 | 0.000 | 0.000 | 0.000 | 37.5 | 0.74 |
| 18.0 | 0.030 | 0.000 | 0.007 | 0.001 | 0.000 | 0.000 | 0.000 | 0.000 | 0.000 | 0.000 | 0.000 | 0.001 | 0.000 | 0.000 | 0.000 | 29.3 | 0.584 |
| 18.2 | 0.021 | 0.000 | 0.005 | 0.001 | 0.000 | 0.000 | 0.000 | 0.000 | 0.000 | 0.000 | 0.000 | 0.000 | 0.000 | 0.000 | 0.000 | 22.2 | 0.447 |
| 18.4 | 0.016 | 0.000 | 0.005 | 0.001 | 0.000 | 0.000 | 0.000 | 0.000 | 0.000 | 0.000 | 0.000 | 0.000 | 0.000 | 0.000 | 0.000 | 16.6 | 0.337 |
| 18.6 | 0.013 | 0.000 | 0.004 | 0.000 | 0.000 | 0.000 | 0.000 | 0.000 | 0.000 | 0.000 | 0.000 | 0.000 | 0.000 | 0.000 | 0.000 | 11.6 | 0.237 |
| 18.8 | 0.005 | 0.000 | 0.002 | 0.000 | 0.000 | 0.000 | 0.000 | 0.000 | 0.000 | 0.000 | 0.000 | 0.000 | 0.000 | 0.000 | 0.000 | 6.37 | 0.131 |
| 19.0 | 0.001 | 0.000 | 0.000 | 0.000 | 0.000 | 0.000 | 0.000 | 0.000 | 0.000 | 0.000 | 0.000 | 0.000 | 0.000 | 0.000 | 0.000 | 2.36 | 0.0485 |
| 32.0 | 0.000 | 0.000 | 0.000 | 0.000 | 0.000 | 0.000 | 0.000 | 0.000 | 0.006 | 0.000 | 0.000 | 0.000 | 0.000 | 0.000 | 0.000 | 94.8 | 3.77 |
| 32.2 | 0.000 | 0.000 | 0.000 | 0.000 | 0.000 | 0.000 | 0.000 | 0.000 | 0.102 | 0.000 | 0.000 | 0.000 | 0.000 | 0.000 | 0.000 | 274 | 10.9 |
| 32.4 | 0.000 | 0.000 | 0.000 | 0.000 | 0.000 | 0.000 | 0.000 | 0.000 | 0.357 | 0.000 | 0.000 | 0.000 | 0.000 | 0.000 | 0.000 | 443 | 17.6 |
| 32.6 | 0.000 | 0.000 | 0.000 | 0.000 | 0.000 | 0.000 | 0.000 | 0.000 | 0.274 | 0.000 | 0.000 | 0.000 | 0.000 | 0.000 | 0.000 | 402 | 16 |
| 32.8 | 0.000 | 0.000 | 0.000 | 0.000 | 0.000 | 0.000 | 0.000 | 0.000 | 0.046 | 0.000 | 0.000 | 0.000 | 0.000 | 0.000 | 0.000 | 217 | 8.61 |
| 33.0 | 0.000 | 0.000 | 0.000 | 0.000 | 0.000 | 0.000 | 0.000 | 0.000 | 0.011 | 0.000 | 0.000 | 0.000 | 0.000 | 0.000 | 0.000 | 115 | 4.56 |
| 33.2 | 0.000 | 0.000 | 0.000 | 0.000 | 0.000 | 0.000 | 0.000 | 0.000 | 0.077 | 0.000 | 0.000 | 0.000 | 0.000 | 0.000 | 0.000 | 134 | 5.35 |
| 33.4 | 0.000 | 0.000 | 0.000 | 0.000 | 0.000 | 0.000 | 0.000 | 0.000 | 0.128 | 0.000 | 0.000 | 0.000 | 0.000 | 0.000 | 0.000 | 152 | 6.06 |
| 33.6 | 0.000 | 0.000 | 0.000 | 0.000 | 0.000 | 0.000 | 0.000 | 0.000 | 0.044 | 0.000 | 0.000 | 0.000 | 0.000 | 0.000 | 0.000 | 102 | 4.05 |
| 33.8 | 0.000 | 0.000 | 0.000 | 0.000 | 0.000 | 0.000 | 0.000 | 0.000 | 0.003 | 0.000 | 0.000 | 0.000 | 0.000 | 0.000 | 0.000 | 38.1 | 1.51 |

The peaks at 1.5 keV are below. A peak's place in LAK is the energy that has the same share of the electrons above it.

| Phase | Binding energy (eV) | In LAK (eV) | Height (b/eV per atom) | Made of |
| --- | --- | --- | --- | --- |
| F3-1 | 0.3 ± <0.1 | 0.3 | 7.51 | S p 87% |
| F3-1 | 3.6 ± 0.1 | 3.7 | 75 | S p 31%, N p 18%, Ti p 14%, Ti d 12% |
| F3-1 | 12.8 ± 0.2 | 13.0 | 91.1 | S s 89% |
| F3-1 | 15.4 ± 0.3 | 15.7 | 504 | K p 68%, N s 28% |
| F3-1 | 32.5 ± 0.5 | 33.0 | 453 | K s 100% |
| F3-1 | 33.4 ± 0.4 | 33.8 | 152 | K s 100% |

### K2Ti3Al4SN8, polymorph F3, ordering F3-4

In r²SCAN, on a 12×7×2 mesh, the Fermi level is at 7.5567 eV. The settings and the last cycles are below, and then, as a sample of VASP's projections, those of the highest filled band at the first k-point. The atoms are 16 N, 8 Al, 2 S, 4 K, 6 Ti, in that order.

```
ENCUT = 500
ISMEAR = 0
SIGMA = 0.1
METAGGA = R2SCAN
LORBIT = 1
RWIGS = 0.85 1.21 1.1 1.45 1.45

       N       E                     dE             d eps       ncg     rms          rms(c)
DAV:  14    -0.395298385969E+03    0.56907E-04   -0.49417E-05 24040   0.885E-02    0.104E-02
DAV:  15    -0.395298395383E+03   -0.94145E-05   -0.45780E-05 22688   0.666E-02
   1 F= -.39529840E+03 E0= -.39529205E+03  d E =-.126808E-01

band   111 # energy    7.36468922 # occ.  1.99338562
ion      s     py     pz     px    dxy    dyz    dz2    dxz  x2-y2  fy3x2   fxyz   fyz2    fz3   fxz2   fzx2    fx3    tot
    1  0.000  0.000  0.000  0.000  0.000  0.000  0.000  0.000  0.000  0.000  0.000  0.000  0.000  0.000  0.000  0.000  0.000
    2  0.000  0.000  0.000  0.000  0.000  0.000  0.000  0.000  0.000  0.000  0.000  0.000  0.000  0.000  0.000  0.000  0.000
    3  0.000  0.000  0.000  0.000  0.000  0.000  0.000  0.000  0.000  0.000  0.000  0.000  0.000  0.000  0.000  0.000  0.000
    4  0.000  0.000  0.000  0.000  0.000  0.000  0.000  0.000  0.000  0.000  0.000  0.000  0.000  0.000  0.000  0.000  0.000
    5  0.000  0.000  0.000  0.000  0.000  0.000  0.000  0.000  0.000  0.000  0.000  0.000  0.000  0.000  0.000  0.000  0.000
    6  0.000  0.000  0.000  0.000  0.000  0.000  0.000  0.000  0.000  0.000  0.000  0.000  0.000  0.000  0.000  0.000  0.000
    7  0.000  0.000  0.000  0.000  0.000  0.000  0.000  0.000  0.000  0.000  0.000  0.000  0.000  0.000  0.000  0.000  0.000
    8  0.000  0.000  0.000  0.003  0.000  0.000  0.000  0.000  0.000  0.000  0.000  0.000  0.000  0.000  0.000  0.000  0.003
    9  0.000  0.000  0.000  0.000  0.000  0.000  0.000  0.000  0.000  0.000  0.000  0.000  0.000  0.000  0.000  0.000  0.000
   10  0.000  0.000  0.000  0.000  0.000  0.000  0.000  0.000  0.000  0.000  0.000  0.000  0.000  0.000  0.000  0.000  0.000
   11  0.000  0.000  0.000  0.000  0.000  0.000  0.000  0.000  0.000  0.000  0.000  0.000  0.000  0.000  0.000  0.000  0.000
   12  0.000  0.000  0.000  0.000  0.000  0.000  0.000  0.000  0.000  0.000  0.000  0.000  0.000  0.000  0.000  0.000  0.000
   13  0.000  0.000  0.000  0.000  0.000  0.000  0.000  0.000  0.000  0.000  0.000  0.000  0.000  0.000  0.000  0.000  0.000
   14  0.000  0.000  0.000  0.000  0.000  0.000  0.000  0.000  0.000  0.000  0.000  0.000  0.000  0.000  0.000  0.000  0.000
   15  0.000  0.000  0.000  0.000  0.000  0.000  0.000  0.000  0.000  0.000  0.000  0.000  0.000  0.000  0.000  0.000  0.000
   16  0.000  0.000  0.000  0.006  0.000  0.000  0.000  0.000  0.000  0.000  0.000  0.000  0.000  0.000  0.000  0.000  0.006
   17  0.000  0.000  0.000  0.000  0.000  0.000  0.000  0.000  0.000  0.000  0.000  0.000  0.000  0.000  0.000  0.000  0.000
   18  0.000  0.000  0.000  0.000  0.000  0.000  0.000  0.000  0.000  0.000  0.000  0.000  0.000  0.000  0.000  0.000  0.000
   19  0.000  0.000  0.000  0.000  0.000  0.000  0.000  0.000  0.000  0.000  0.000  0.000  0.000  0.000  0.000  0.000  0.000
   20  0.000  0.000  0.000  0.000  0.000  0.000  0.000  0.000  0.000  0.000  0.000  0.000  0.000  0.000  0.000  0.000  0.000
   21  0.000  0.000  0.000  0.000  0.000  0.000  0.000  0.000  0.000  0.000  0.000  0.000  0.000  0.000  0.000  0.000  0.000
   22  0.000  0.000  0.000  0.000  0.000  0.000  0.000  0.000  0.000  0.000  0.000  0.000  0.000  0.000  0.000  0.000  0.000
   23  0.000  0.000  0.000  0.000  0.000  0.000  0.000  0.000  0.000  0.000  0.000  0.000  0.000  0.000  0.000  0.000  0.000
   24  0.000  0.000  0.000  0.002  0.000  0.000  0.000  0.000  0.000  0.000  0.000  0.000  0.000  0.000  0.000  0.000  0.002
   25  0.000  0.000  0.000  0.500  0.000  0.000  0.000  0.001  0.000  0.000  0.000  0.000  0.000  0.001  0.000  0.000  0.502
   26  0.000  0.000  0.000  0.002  0.000  0.000  0.000  0.000  0.000  0.000  0.000  0.000  0.000  0.000  0.000  0.000  0.002
   27  0.000  0.000  0.000  0.000  0.000  0.000  0.000  0.000  0.000  0.000  0.000  0.000  0.000  0.000  0.000  0.000  0.000
   28  0.000  0.000  0.000  0.001  0.000  0.000  0.000  0.005  0.000  0.000  0.000  0.000  0.000  0.001  0.000  0.000  0.006
   29  0.000  0.000  0.000  0.000  0.000  0.000  0.000  0.000  0.000  0.000  0.000  0.000  0.000  0.000  0.000  0.000  0.000
   30  0.000  0.000  0.000  0.003  0.000  0.000  0.000  0.000  0.000  0.000  0.000  0.000  0.000  0.000  0.000  0.002  0.005
   31  0.000  0.000  0.000  0.000  0.000  0.000  0.000  0.000  0.000  0.000  0.000  0.000  0.000  0.000  0.000  0.000  0.000
   32  0.000  0.000  0.000  0.000  0.000  0.000  0.000  0.000  0.000  0.000  0.000  0.000  0.000  0.000  0.000  0.000  0.000
   33  0.000  0.000  0.000  0.000  0.000  0.000  0.000  0.000  0.000  0.000  0.000  0.000  0.000  0.000  0.000  0.000  0.000
   34  0.000  0.000  0.000  0.008  0.022  0.000  0.000  0.115  0.000  0.000  0.000  0.000  0.000  0.003  0.000  0.001  0.149
   35  0.000  0.000  0.000  0.000  0.000  0.000  0.000  0.000  0.000  0.000  0.000  0.000  0.000  0.000  0.000  0.000  0.000
   36  0.000  0.000  0.000  0.000  0.000  0.000  0.000  0.000  0.000  0.000  0.000  0.000  0.000  0.000  0.000  0.000  0.000
tot    0.000  0.000  0.000  0.524  0.023  0.000  0.000  0.121  0.000  0.000  0.000  0.000  0.000  0.004  0.000  0.003  0.675
```

In LAK, on a 12×7×2 mesh, the Fermi level is at 7.7194 eV. The settings and the last cycles are below, and then, as a sample of VASP's projections, those of the highest filled band at the first k-point. The atoms are 16 N, 8 Al, 2 S, 4 K, 6 Ti, in that order.

```
ENCUT = 500
ISMEAR = 0
SIGMA = 0.1
METAGGA = LAK
LORBIT = 1
RWIGS = 0.85 1.21 1.1 1.45 1.45

       N       E                     dE             d eps       ncg     rms          rms(c)
DAV:  17    -0.233783462984E+03    0.65814E-04   -0.35785E-04 37232   0.964E-02    0.670E-02
DAV:  18    -0.233783444139E+03    0.18845E-04   -0.52310E-05 25456   0.799E-02
   1 F= -.23378344E+03 E0= -.23377731E+03  d E =-.122747E-01

band   111 # energy    7.52436584 # occ.  1.99417814
ion      s     py     pz     px    dxy    dyz    dz2    dxz  x2-y2  fy3x2   fxyz   fyz2    fz3   fxz2   fzx2    fx3    tot
    1  0.000  0.000  0.000  0.000  0.000  0.000  0.000  0.000  0.000  0.000  0.000  0.000  0.000  0.000  0.000  0.000  0.000
    2  0.000  0.000  0.000  0.000  0.000  0.000  0.000  0.000  0.000  0.000  0.000  0.000  0.000  0.000  0.000  0.000  0.000
    3  0.000  0.000  0.000  0.000  0.000  0.000  0.000  0.000  0.000  0.000  0.000  0.000  0.000  0.000  0.000  0.000  0.000
    4  0.000  0.000  0.000  0.000  0.000  0.000  0.000  0.000  0.000  0.000  0.000  0.000  0.000  0.000  0.000  0.000  0.000
    5  0.000  0.000  0.000  0.000  0.000  0.000  0.000  0.000  0.000  0.000  0.000  0.000  0.000  0.000  0.000  0.000  0.000
    6  0.000  0.000  0.000  0.000  0.000  0.000  0.000  0.000  0.000  0.000  0.000  0.000  0.000  0.000  0.000  0.000  0.000
    7  0.000  0.000  0.000  0.000  0.000  0.000  0.000  0.000  0.000  0.000  0.000  0.000  0.000  0.000  0.000  0.000  0.000
    8  0.000  0.000  0.000  0.002  0.000  0.000  0.000  0.000  0.000  0.000  0.000  0.000  0.000  0.000  0.000  0.000  0.002
    9  0.000  0.000  0.000  0.000  0.000  0.000  0.000  0.000  0.000  0.000  0.000  0.000  0.000  0.000  0.000  0.000  0.000
   10  0.000  0.000  0.000  0.000  0.000  0.000  0.000  0.000  0.000  0.000  0.000  0.000  0.000  0.000  0.000  0.000  0.000
   11  0.000  0.000  0.000  0.000  0.000  0.000  0.000  0.000  0.000  0.000  0.000  0.000  0.000  0.000  0.000  0.000  0.000
   12  0.000  0.000  0.000  0.000  0.000  0.000  0.000  0.000  0.000  0.000  0.000  0.000  0.000  0.000  0.000  0.000  0.000
   13  0.000  0.000  0.000  0.000  0.000  0.000  0.000  0.000  0.000  0.000  0.000  0.000  0.000  0.000  0.000  0.000  0.000
   14  0.000  0.000  0.000  0.000  0.000  0.000  0.000  0.000  0.000  0.000  0.000  0.000  0.000  0.000  0.000  0.000  0.000
   15  0.000  0.000  0.000  0.000  0.000  0.000  0.000  0.000  0.000  0.000  0.000  0.000  0.000  0.000  0.000  0.000  0.000
   16  0.000  0.000  0.000  0.006  0.000  0.000  0.000  0.000  0.000  0.000  0.000  0.000  0.000  0.000  0.000  0.000  0.006
   17  0.000  0.000  0.000  0.000  0.000  0.000  0.000  0.000  0.000  0.000  0.000  0.000  0.000  0.000  0.000  0.000  0.000
   18  0.000  0.000  0.000  0.000  0.000  0.000  0.000  0.000  0.000  0.000  0.000  0.000  0.000  0.000  0.000  0.000  0.000
   19  0.000  0.000  0.000  0.000  0.000  0.000  0.000  0.000  0.000  0.000  0.000  0.000  0.000  0.000  0.000  0.000  0.000
   20  0.000  0.000  0.000  0.000  0.000  0.000  0.000  0.000  0.000  0.000  0.000  0.000  0.000  0.000  0.000  0.000  0.000
   21  0.000  0.000  0.000  0.000  0.000  0.000  0.000  0.000  0.000  0.000  0.000  0.000  0.000  0.000  0.000  0.000  0.000
   22  0.000  0.000  0.000  0.000  0.000  0.000  0.000  0.000  0.000  0.000  0.000  0.000  0.000  0.000  0.000  0.000  0.000
   23  0.000  0.000  0.000  0.000  0.000  0.000  0.000  0.000  0.000  0.000  0.000  0.000  0.000  0.000  0.000  0.000  0.000
   24  0.000  0.000  0.000  0.002  0.000  0.000  0.000  0.000  0.000  0.000  0.000  0.000  0.000  0.000  0.000  0.000  0.002
   25  0.000  0.000  0.000  0.510  0.000  0.000  0.000  0.001  0.000  0.000  0.000  0.000  0.000  0.001  0.000  0.000  0.512
   26  0.000  0.000  0.000  0.002  0.000  0.000  0.000  0.000  0.000  0.000  0.000  0.000  0.000  0.000  0.000  0.000  0.002
   27  0.000  0.000  0.000  0.000  0.000  0.000  0.000  0.000  0.000  0.000  0.000  0.000  0.000  0.000  0.000  0.000  0.000
   28  0.000  0.000  0.000  0.001  0.000  0.000  0.000  0.005  0.000  0.000  0.000  0.000  0.000  0.001  0.000  0.000  0.006
   29  0.000  0.000  0.000  0.000  0.000  0.000  0.000  0.000  0.000  0.000  0.000  0.000  0.000  0.000  0.000  0.000  0.000
   30  0.000  0.000  0.000  0.003  0.000  0.000  0.000  0.000  0.000  0.000  0.000  0.000  0.000  0.000  0.000  0.002  0.005
   31  0.000  0.000  0.000  0.000  0.000  0.000  0.000  0.000  0.000  0.000  0.000  0.000  0.000  0.000  0.000  0.000  0.000
   32  0.000  0.000  0.000  0.000  0.000  0.000  0.000  0.000  0.000  0.000  0.000  0.000  0.000  0.000  0.000  0.000  0.000
   33  0.000  0.000  0.000  0.000  0.000  0.000  0.000  0.000  0.000  0.000  0.000  0.000  0.000  0.000  0.000  0.000  0.000
   34  0.000  0.000  0.000  0.008  0.019  0.000  0.000  0.101  0.000  0.000  0.000  0.000  0.000  0.003  0.000  0.000  0.132
   35  0.000  0.000  0.000  0.000  0.000  0.000  0.000  0.000  0.000  0.000  0.000  0.000  0.000  0.000  0.000  0.000  0.000
   36  0.000  0.000  0.000  0.000  0.000  0.000  0.000  0.000  0.000  0.000  0.000  0.000  0.000  0.000  0.000  0.000  0.000
tot    0.000  0.000  0.000  0.534  0.019  0.000  0.000  0.106  0.000  0.000  0.000  0.000  0.000  0.004  0.000  0.003  0.667
```

The filled states of r²SCAN, per eV and atom, summed from VASP's projections with a Gaussian of standard deviation 0.15 eV, and the two spectra in barns per eV and atom, are below. Rows with next to no filled states are left out.

| Binding energy (eV) | N s | N p | Al s | Al p | Al d | Al f | S s | S p | K s | K p | Ti s | Ti p | Ti d | Ti f | At 1.5 keV | At 6 keV |
| --- | --- | --- | --- | --- | --- | --- | --- | --- | --- | --- | --- | --- | --- | --- | --- | --- |
| -0.4 | 0.000 | 0.000 | 0.000 | 0.000 | 0.000 | 0.000 | 0.000 | 0.000 | 0.000 | 0.000 | 0.000 | 0.000 | 0.000 | 0.000 | 0.656 | 0.00676 |
| -0.2 | 0.000 | 0.001 | 0.000 | 0.000 | 0.000 | 0.000 | 0.000 | 0.001 | 0.000 | 0.000 | 0.000 | 0.000 | 0.004 | 0.000 | 2.33 | 0.0239 |
| 0.0 | 0.000 | 0.002 | 0.000 | 0.000 | 0.000 | 0.000 | 0.000 | 0.011 | 0.000 | 0.000 | 0.000 | 0.000 | 0.008 | 0.000 | 4.87 | 0.0498 |
| 0.2 | 0.000 | 0.001 | 0.000 | 0.000 | 0.000 | 0.000 | 0.000 | 0.018 | 0.000 | 0.000 | 0.000 | 0.000 | 0.005 | 0.000 | 6.3 | 0.0642 |
| 0.4 | 0.000 | 0.000 | 0.000 | 0.000 | 0.000 | 0.000 | 0.000 | 0.011 | 0.000 | 0.000 | 0.000 | 0.000 | 0.002 | 0.000 | 5.91 | 0.0603 |
| 0.6 | 0.000 | 0.000 | 0.000 | 0.000 | 0.000 | 0.000 | 0.000 | 0.012 | 0.000 | 0.000 | 0.000 | 0.000 | 0.002 | 0.000 | 5 | 0.0519 |
| 0.8 | 0.000 | 0.000 | 0.000 | 0.000 | 0.000 | 0.000 | 0.000 | 0.007 | 0.000 | 0.000 | 0.000 | 0.000 | 0.001 | 0.000 | 4.41 | 0.0476 |
| 1.0 | 0.000 | 0.000 | 0.000 | 0.000 | 0.000 | 0.000 | 0.000 | 0.010 | 0.000 | 0.000 | 0.000 | 0.000 | 0.000 | 0.000 | 4.6 | 0.0521 |
| 1.2 | 0.000 | 0.001 | 0.000 | 0.000 | 0.000 | 0.000 | 0.000 | 0.012 | 0.000 | 0.000 | 0.000 | 0.000 | 0.000 | 0.000 | 5.25 | 0.0608 |
| 1.4 | 0.000 | 0.004 | 0.000 | 0.000 | 0.000 | 0.000 | 0.000 | 0.011 | 0.000 | 0.000 | 0.000 | 0.000 | 0.001 | 0.001 | 5.81 | 0.067 |
| 1.6 | 0.000 | 0.021 | 0.000 | 0.000 | 0.000 | 0.000 | 0.000 | 0.008 | 0.000 | 0.000 | 0.000 | 0.001 | 0.004 | 0.003 | 6.5 | 0.0737 |
| 1.8 | 0.000 | 0.043 | 0.000 | 0.001 | 0.001 | 0.000 | 0.000 | 0.004 | 0.000 | 0.000 | 0.000 | 0.003 | 0.007 | 0.005 | 8.45 | 0.0952 |
| 2.0 | 0.000 | 0.041 | 0.000 | 0.000 | 0.001 | 0.000 | 0.000 | 0.012 | 0.000 | 0.000 | 0.000 | 0.003 | 0.009 | 0.004 | 13.6 | 0.155 |
| 2.2 | 0.000 | 0.059 | 0.000 | 0.000 | 0.001 | 0.000 | 0.000 | 0.029 | 0.000 | 0.001 | 0.001 | 0.004 | 0.015 | 0.005 | 22.7 | 0.26 |
| 2.4 | 0.001 | 0.113 | 0.000 | 0.001 | 0.002 | 0.001 | 0.000 | 0.045 | 0.000 | 0.002 | 0.002 | 0.010 | 0.027 | 0.008 | 32.9 | 0.381 |
| 2.6 | 0.001 | 0.146 | 0.000 | 0.001 | 0.003 | 0.001 | 0.000 | 0.042 | 0.000 | 0.002 | 0.003 | 0.015 | 0.035 | 0.010 | 40.7 | 0.487 |
| 2.8 | 0.001 | 0.155 | 0.000 | 0.003 | 0.005 | 0.001 | 0.000 | 0.045 | 0.001 | 0.003 | 0.004 | 0.017 | 0.038 | 0.009 | 46.6 | 0.584 |
| 3.0 | 0.001 | 0.177 | 0.000 | 0.006 | 0.008 | 0.001 | 0.000 | 0.048 | 0.001 | 0.004 | 0.006 | 0.019 | 0.041 | 0.008 | 51.7 | 0.673 |
| 3.2 | 0.001 | 0.202 | 0.001 | 0.011 | 0.012 | 0.002 | 0.000 | 0.045 | 0.001 | 0.003 | 0.007 | 0.017 | 0.050 | 0.007 | 58 | 0.755 |
| 3.4 | 0.002 | 0.270 | 0.001 | 0.021 | 0.019 | 0.003 | 0.000 | 0.057 | 0.001 | 0.004 | 0.007 | 0.018 | 0.072 | 0.007 | 66.6 | 0.844 |
| 3.6 | 0.002 | 0.357 | 0.002 | 0.033 | 0.025 | 0.004 | 0.000 | 0.060 | 0.001 | 0.004 | 0.008 | 0.020 | 0.096 | 0.008 | 73.3 | 0.909 |
| 3.8 | 0.002 | 0.355 | 0.003 | 0.038 | 0.023 | 0.004 | 0.000 | 0.049 | 0.001 | 0.003 | 0.007 | 0.019 | 0.101 | 0.007 | 73.8 | 0.917 |
| 4.0 | 0.002 | 0.322 | 0.005 | 0.038 | 0.020 | 0.004 | 0.000 | 0.040 | 0.001 | 0.003 | 0.007 | 0.018 | 0.095 | 0.006 | 70.8 | 0.913 |
| 4.2 | 0.002 | 0.310 | 0.006 | 0.037 | 0.018 | 0.003 | 0.000 | 0.032 | 0.001 | 0.002 | 0.009 | 0.017 | 0.098 | 0.006 | 68.8 | 0.94 |
| 4.4 | 0.002 | 0.322 | 0.007 | 0.036 | 0.017 | 0.003 | 0.000 | 0.021 | 0.001 | 0.002 | 0.011 | 0.017 | 0.116 | 0.007 | 68.5 | 0.975 |
| 4.6 | 0.002 | 0.334 | 0.008 | 0.035 | 0.015 | 0.003 | 0.001 | 0.018 | 0.001 | 0.002 | 0.011 | 0.019 | 0.143 | 0.007 | 67.2 | 0.966 |
| 4.8 | 0.002 | 0.299 | 0.009 | 0.033 | 0.012 | 0.002 | 0.001 | 0.014 | 0.001 | 0.002 | 0.008 | 0.018 | 0.133 | 0.005 | 61.9 | 0.894 |
| 5.0 | 0.002 | 0.228 | 0.008 | 0.029 | 0.009 | 0.002 | 0.000 | 0.008 | 0.001 | 0.001 | 0.007 | 0.017 | 0.095 | 0.004 | 55 | 0.826 |
| 5.2 | 0.003 | 0.208 | 0.009 | 0.028 | 0.008 | 0.001 | 0.000 | 0.006 | 0.001 | 0.001 | 0.008 | 0.019 | 0.076 | 0.003 | 50.5 | 0.815 |
| 5.4 | 0.003 | 0.194 | 0.009 | 0.028 | 0.008 | 0.001 | 0.000 | 0.003 | 0.000 | 0.001 | 0.011 | 0.018 | 0.063 | 0.003 | 47.3 | 0.826 |
| 5.6 | 0.004 | 0.166 | 0.008 | 0.022 | 0.007 | 0.001 | 0.000 | 0.001 | 0.000 | 0.000 | 0.011 | 0.016 | 0.054 | 0.003 | 44.5 | 0.835 |
| 5.8 | 0.004 | 0.153 | 0.009 | 0.018 | 0.006 | 0.001 | 0.000 | 0.000 | 0.000 | 0.000 | 0.012 | 0.015 | 0.053 | 0.002 | 43.3 | 0.873 |
| 6.0 | 0.005 | 0.144 | 0.012 | 0.018 | 0.006 | 0.001 | 0.000 | 0.001 | 0.000 | 0.000 | 0.015 | 0.011 | 0.048 | 0.002 | 43.3 | 0.934 |
| 6.2 | 0.005 | 0.125 | 0.017 | 0.017 | 0.005 | 0.001 | 0.001 | 0.002 | 0.000 | 0.000 | 0.013 | 0.008 | 0.037 | 0.002 | 42.5 | 0.959 |
| 6.4 | 0.005 | 0.102 | 0.019 | 0.015 | 0.004 | 0.001 | 0.001 | 0.003 | 0.000 | 0.000 | 0.010 | 0.006 | 0.029 | 0.002 | 40.3 | 0.93 |
| 6.6 | 0.004 | 0.092 | 0.018 | 0.014 | 0.004 | 0.001 | 0.001 | 0.002 | 0.000 | 0.000 | 0.009 | 0.005 | 0.025 | 0.001 | 38.8 | 0.904 |
| 6.8 | 0.005 | 0.101 | 0.021 | 0.016 | 0.004 | 0.001 | 0.000 | 0.001 | 0.000 | 0.000 | 0.010 | 0.005 | 0.026 | 0.001 | 38.9 | 0.918 |
| 7.0 | 0.006 | 0.097 | 0.025 | 0.015 | 0.005 | 0.001 | 0.000 | 0.000 | 0.000 | 0.000 | 0.009 | 0.004 | 0.021 | 0.001 | 38.5 | 0.914 |
| 7.2 | 0.006 | 0.082 | 0.028 | 0.013 | 0.005 | 0.001 | 0.000 | 0.000 | 0.000 | 0.000 | 0.004 | 0.003 | 0.013 | 0.001 | 36.6 | 0.863 |
| 7.4 | 0.005 | 0.075 | 0.030 | 0.013 | 0.005 | 0.001 | 0.000 | 0.000 | 0.000 | 0.000 | 0.002 | 0.002 | 0.009 | 0.001 | 34.3 | 0.802 |
| 7.6 | 0.004 | 0.069 | 0.030 | 0.013 | 0.004 | 0.001 | 0.000 | 0.000 | 0.000 | 0.000 | 0.001 | 0.001 | 0.006 | 0.000 | 32.9 | 0.768 |
| 7.8 | 0.004 | 0.071 | 0.032 | 0.013 | 0.004 | 0.001 | 0.000 | 0.000 | 0.000 | 0.000 | 0.000 | 0.001 | 0.006 | 0.000 | 31.9 | 0.746 |
| 8.0 | 0.003 | 0.066 | 0.031 | 0.013 | 0.003 | 0.001 | 0.000 | 0.000 | 0.000 | 0.000 | 0.000 | 0.001 | 0.005 | 0.000 | 28.9 | 0.679 |
| 8.2 | 0.002 | 0.049 | 0.024 | 0.010 | 0.002 | 0.001 | 0.000 | 0.000 | 0.000 | 0.000 | 0.000 | 0.001 | 0.003 | 0.000 | 22.8 | 0.539 |
| 8.4 | 0.001 | 0.031 | 0.015 | 0.006 | 0.001 | 0.000 | 0.000 | 0.000 | 0.000 | 0.000 | 0.000 | 0.001 | 0.002 | 0.000 | 15.5 | 0.367 |
| 8.6 | 0.001 | 0.016 | 0.008 | 0.003 | 0.001 | 0.000 | 0.000 | 0.000 | 0.000 | 0.000 | 0.000 | 0.000 | 0.001 | 0.000 | 8.86 | 0.211 |
| 8.8 | 0.000 | 0.006 | 0.003 | 0.001 | 0.000 | 0.000 | 0.000 | 0.000 | 0.000 | 0.000 | 0.000 | 0.000 | 0.000 | 0.000 | 4.12 | 0.0988 |
| 9.0 | 0.000 | 0.001 | 0.000 | 0.000 | 0.000 | 0.000 | 0.000 | 0.000 | 0.000 | 0.000 | 0.000 | 0.000 | 0.000 | 0.000 | 1.42 | 0.0343 |
| 12.0 | 0.000 | 0.000 | 0.000 | 0.000 | 0.000 | 0.000 | 0.001 | 0.000 | 0.000 | 0.000 | 0.000 | 0.000 | 0.000 | 0.000 | 8.36 | 0.277 |
| 12.2 | 0.000 | 0.000 | 0.000 | 0.000 | 0.000 | 0.000 | 0.011 | 0.000 | 0.000 | 0.001 | 0.000 | 0.000 | 0.000 | 0.000 | 28.6 | 0.943 |
| 12.4 | 0.000 | 0.000 | 0.001 | 0.001 | 0.000 | 0.000 | 0.050 | 0.000 | 0.000 | 0.003 | 0.000 | 0.000 | 0.000 | 0.000 | 61.1 | 2 |
| 12.6 | 0.001 | 0.000 | 0.001 | 0.001 | 0.000 | 0.000 | 0.078 | 0.000 | 0.000 | 0.008 | 0.000 | 0.001 | 0.001 | 0.000 | 88 | 2.85 |
| 12.8 | 0.001 | 0.000 | 0.000 | 0.001 | 0.000 | 0.000 | 0.073 | 0.000 | 0.000 | 0.013 | 0.000 | 0.001 | 0.001 | 0.000 | 93.5 | 2.98 |
| 13.0 | 0.001 | 0.000 | 0.000 | 0.001 | 0.000 | 0.000 | 0.059 | 0.000 | 0.000 | 0.013 | 0.000 | 0.001 | 0.001 | 0.000 | 78.6 | 2.48 |
| 13.2 | 0.001 | 0.000 | 0.000 | 0.000 | 0.000 | 0.000 | 0.036 | 0.000 | 0.000 | 0.007 | 0.000 | 0.001 | 0.001 | 0.000 | 52.6 | 1.66 |
| 13.4 | 0.000 | 0.000 | 0.000 | 0.000 | 0.000 | 0.000 | 0.014 | 0.000 | 0.000 | 0.002 | 0.000 | 0.000 | 0.000 | 0.000 | 26.7 | 0.846 |
| 13.6 | 0.000 | 0.000 | 0.000 | 0.000 | 0.000 | 0.000 | 0.002 | 0.000 | 0.000 | 0.000 | 0.000 | 0.000 | 0.000 | 0.000 | 9.98 | 0.313 |
| 14.0 | 0.001 | 0.000 | 0.000 | 0.000 | 0.000 | 0.000 | 0.000 | 0.000 | 0.000 | 0.001 | 0.000 | 0.000 | 0.000 | 0.000 | 18.5 | 0.3 |
| 14.2 | 0.025 | 0.000 | 0.000 | 0.000 | 0.000 | 0.000 | 0.000 | 0.000 | 0.000 | 0.016 | 0.001 | 0.003 | 0.004 | 0.001 | 59 | 0.931 |
| 14.4 | 0.099 | 0.001 | 0.000 | 0.000 | 0.000 | 0.000 | 0.001 | 0.000 | 0.000 | 0.059 | 0.004 | 0.012 | 0.014 | 0.003 | 122 | 1.88 |
| 14.6 | 0.112 | 0.001 | 0.000 | 0.001 | 0.000 | 0.000 | 0.001 | 0.000 | 0.000 | 0.102 | 0.004 | 0.013 | 0.015 | 0.004 | 192 | 2.8 |
| 14.8 | 0.085 | 0.000 | 0.001 | 0.003 | 0.001 | 0.000 | 0.001 | 0.000 | 0.000 | 0.222 | 0.003 | 0.007 | 0.009 | 0.002 | 276 | 3.78 |
| 15.0 | 0.083 | 0.000 | 0.001 | 0.003 | 0.001 | 0.000 | 0.002 | 0.000 | 0.000 | 0.372 | 0.002 | 0.006 | 0.007 | 0.002 | 379 | 5.06 |
| 15.2 | 0.132 | 0.000 | 0.002 | 0.004 | 0.002 | 0.000 | 0.003 | 0.000 | 0.000 | 0.489 | 0.002 | 0.012 | 0.011 | 0.003 | 467 | 6.31 |
| 15.4 | 0.215 | 0.000 | 0.002 | 0.006 | 0.003 | 0.000 | 0.005 | 0.000 | 0.000 | 0.445 | 0.004 | 0.019 | 0.020 | 0.005 | 484 | 6.77 |
| 15.6 | 0.206 | 0.001 | 0.002 | 0.006 | 0.002 | 0.000 | 0.003 | 0.000 | 0.000 | 0.266 | 0.007 | 0.015 | 0.022 | 0.004 | 441 | 6.42 |
| 15.8 | 0.220 | 0.001 | 0.003 | 0.009 | 0.004 | 0.001 | 0.003 | 0.000 | 0.000 | 0.246 | 0.010 | 0.014 | 0.020 | 0.003 | 402 | 6.03 |
| 16.0 | 0.220 | 0.001 | 0.006 | 0.014 | 0.006 | 0.001 | 0.003 | 0.000 | 0.000 | 0.252 | 0.009 | 0.011 | 0.013 | 0.003 | 377 | 5.74 |
| 16.2 | 0.196 | 0.001 | 0.008 | 0.015 | 0.006 | 0.001 | 0.002 | 0.000 | 0.000 | 0.212 | 0.007 | 0.008 | 0.007 | 0.002 | 339 | 5.23 |
| 16.4 | 0.185 | 0.001 | 0.009 | 0.015 | 0.006 | 0.001 | 0.001 | 0.000 | 0.000 | 0.163 | 0.007 | 0.006 | 0.005 | 0.001 | 285 | 4.5 |
| 16.6 | 0.172 | 0.001 | 0.009 | 0.015 | 0.006 | 0.001 | 0.000 | 0.000 | 0.000 | 0.077 | 0.007 | 0.004 | 0.003 | 0.001 | 227 | 3.73 |
| 16.8 | 0.155 | 0.001 | 0.011 | 0.013 | 0.005 | 0.001 | 0.000 | 0.000 | 0.000 | 0.049 | 0.006 | 0.003 | 0.002 | 0.001 | 180 | 3.08 |
| 17.0 | 0.128 | 0.001 | 0.011 | 0.010 | 0.004 | 0.001 | 0.000 | 0.000 | 0.000 | 0.044 | 0.005 | 0.002 | 0.002 | 0.001 | 141 | 2.47 |
| 17.2 | 0.092 | 0.000 | 0.011 | 0.007 | 0.002 | 0.001 | 0.000 | 0.000 | 0.000 | 0.017 | 0.003 | 0.002 | 0.001 | 0.000 | 102 | 1.85 |
| 17.4 | 0.066 | 0.000 | 0.010 | 0.004 | 0.002 | 0.001 | 0.000 | 0.000 | 0.000 | 0.003 | 0.002 | 0.001 | 0.001 | 0.000 | 70.1 | 1.31 |
| 17.6 | 0.047 | 0.000 | 0.009 | 0.003 | 0.001 | 0.001 | 0.000 | 0.000 | 0.000 | 0.001 | 0.001 | 0.001 | 0.000 | 0.000 | 49.7 | 0.961 |
| 17.8 | 0.040 | 0.000 | 0.008 | 0.002 | 0.001 | 0.001 | 0.000 | 0.000 | 0.000 | 0.000 | 0.001 | 0.000 | 0.000 | 0.000 | 38 | 0.749 |
| 18.0 | 0.031 | 0.000 | 0.007 | 0.001 | 0.000 | 0.000 | 0.000 | 0.000 | 0.000 | 0.000 | 0.001 | 0.000 | 0.000 | 0.000 | 29.6 | 0.589 |
| 18.2 | 0.021 | 0.000 | 0.005 | 0.001 | 0.000 | 0.000 | 0.000 | 0.000 | 0.000 | 0.000 | 0.000 | 0.000 | 0.000 | 0.000 | 22.4 | 0.45 |
| 18.4 | 0.016 | 0.000 | 0.005 | 0.001 | 0.000 | 0.000 | 0.000 | 0.000 | 0.000 | 0.000 | 0.000 | 0.000 | 0.000 | 0.000 | 16.8 | 0.341 |
| 18.6 | 0.013 | 0.000 | 0.004 | 0.000 | 0.000 | 0.000 | 0.000 | 0.000 | 0.000 | 0.000 | 0.000 | 0.000 | 0.000 | 0.000 | 11.9 | 0.243 |
| 18.8 | 0.006 | 0.000 | 0.002 | 0.000 | 0.000 | 0.000 | 0.000 | 0.000 | 0.000 | 0.000 | 0.000 | 0.000 | 0.000 | 0.000 | 6.73 | 0.138 |
| 19.0 | 0.001 | 0.000 | 0.000 | 0.000 | 0.000 | 0.000 | 0.000 | 0.000 | 0.000 | 0.000 | 0.000 | 0.000 | 0.000 | 0.000 | 2.58 | 0.0532 |
| 32.0 | 0.000 | 0.000 | 0.000 | 0.000 | 0.000 | 0.000 | 0.000 | 0.000 | 0.013 | 0.000 | 0.000 | 0.000 | 0.000 | 0.000 | 111 | 4.41 |
| 32.2 | 0.000 | 0.000 | 0.000 | 0.000 | 0.000 | 0.000 | 0.000 | 0.000 | 0.132 | 0.000 | 0.000 | 0.000 | 0.000 | 0.000 | 288 | 11.5 |
| 32.4 | 0.000 | 0.000 | 0.000 | 0.000 | 0.000 | 0.000 | 0.000 | 0.000 | 0.340 | 0.000 | 0.000 | 0.000 | 0.000 | 0.000 | 433 | 17.2 |
| 32.6 | 0.000 | 0.000 | 0.000 | 0.000 | 0.000 | 0.000 | 0.000 | 0.000 | 0.247 | 0.000 | 0.000 | 0.000 | 0.000 | 0.000 | 379 | 15.1 |
| 32.8 | 0.000 | 0.000 | 0.000 | 0.000 | 0.000 | 0.000 | 0.000 | 0.000 | 0.053 | 0.000 | 0.000 | 0.000 | 0.000 | 0.000 | 198 | 7.89 |
| 33.0 | 0.000 | 0.000 | 0.000 | 0.000 | 0.000 | 0.000 | 0.000 | 0.000 | 0.004 | 0.000 | 0.000 | 0.000 | 0.000 | 0.000 | 84.4 | 3.36 |
| 33.2 | 0.000 | 0.000 | 0.000 | 0.000 | 0.000 | 0.000 | 0.000 | 0.000 | 0.026 | 0.000 | 0.000 | 0.000 | 0.000 | 0.000 | 93.4 | 3.71 |
| 33.4 | 0.000 | 0.000 | 0.000 | 0.000 | 0.000 | 0.000 | 0.000 | 0.000 | 0.113 | 0.000 | 0.000 | 0.000 | 0.000 | 0.000 | 146 | 5.79 |
| 33.6 | 0.000 | 0.000 | 0.000 | 0.000 | 0.000 | 0.000 | 0.000 | 0.000 | 0.102 | 0.000 | 0.000 | 0.000 | 0.000 | 0.000 | 140 | 5.55 |
| 33.8 | 0.000 | 0.000 | 0.000 | 0.000 | 0.000 | 0.000 | 0.000 | 0.000 | 0.019 | 0.000 | 0.000 | 0.000 | 0.000 | 0.000 | 75.8 | 3.01 |
| 34.0 | 0.000 | 0.000 | 0.000 | 0.000 | 0.000 | 0.000 | 0.000 | 0.000 | 0.001 | 0.000 | 0.000 | 0.000 | 0.000 | 0.000 | 31.7 | 1.26 |

The peaks at 1.5 keV are below. A peak's place in LAK is the energy that has the same share of the electrons above it.

| Phase | Binding energy (eV) | In LAK (eV) | Height (b/eV per atom) | Made of |
| --- | --- | --- | --- | --- |
| F3-4 | 3.7 ± 0.1 | 3.8 | 74.3 | S p 29%, N p 19%, Ti p 14%, Ti d 12% |
| F3-4 | 12.7 ± 0.1 | 12.8 | 93.7 | S s 90% |
| F3-4 | 15.3 ± 0.3 | 15.6 | 486 | K p 70%, N s 26% |
| F3-4 | 32.5 ± 0.5 | 33.0 | 433 | K s 100% |
| F3-4 | 33.5 ± 0.4 | 33.9 | 153 | K s 100% |

### AlN, a competing phase

In r²SCAN, on a 10×10×6 mesh, the highest filled level is at 6.6627 eV. The settings and the last cycles are below, and then, as a sample of VASP's projections, those of the highest filled band at the first k-point. The atoms are 2 N, 2 Al, in that order.

```
ENCUT = 500
ISMEAR = 0
SIGMA = 0.03
METAGGA = R2SCAN
LORBIT = 1
RWIGS = 0.85 1.21

       N       E                     dE             d eps       ncg     rms          rms(c)
DAV:   7    -0.384395371465E+02    0.20390E-04   -0.12250E-06  1488   0.116E-02    0.255E-03
DAV:   8    -0.384395393062E+02   -0.21597E-05   -0.26948E-07  1312   0.810E-03
   1 F= -.38439539E+02 E0= -.38439539E+02  d E =-.274602E-12

band     8 # energy    6.66267266 # occ.  2.00000000
ion      s     py     pz     px    dxy    dyz    dz2    dxz  x2-y2    tot
    1  0.000  0.000  0.301  0.000  0.000  0.000  0.000  0.000  0.000  0.301
    2  0.000  0.000  0.301  0.000  0.000  0.000  0.000  0.000  0.000  0.301
    3  0.000  0.000  0.014  0.000  0.000  0.000  0.050  0.000  0.000  0.064
    4  0.000  0.000  0.014  0.000  0.000  0.000  0.050  0.000  0.000  0.064
tot    0.000  0.000  0.629  0.000  0.000  0.000  0.101  0.000  0.000  0.730
```

In LAK, on a 10×10×6 mesh, the highest filled level is at 6.7521 eV. The settings and the last cycles are below, and then, as a sample of VASP's projections, those of the highest filled band at the first k-point. The atoms are 2 N, 2 Al, in that order.

```
ENCUT = 500
ISMEAR = 0
SIGMA = 0.03
METAGGA = LAK
LORBIT = 1
RWIGS = 0.85 1.21

       N       E                     dE             d eps       ncg     rms          rms(c)
DAV:  15    -0.286551108383E+02    0.64771E-05   -0.36373E-06  1120   0.173E-02    0.109E-02
DAV:  16    -0.286551089637E+02    0.18746E-05   -0.67427E-07  1064   0.131E-02
   1 F= -.28655109E+02 E0= -.28655109E+02  d E =-.273133E-12

band     8 # energy    6.75208721 # occ.  2.00000000
ion      s     py     pz     px    dxy    dyz    dz2    dxz  x2-y2    tot
    1  0.000  0.000  0.298  0.000  0.000  0.000  0.000  0.000  0.000  0.298
    2  0.000  0.000  0.298  0.000  0.000  0.000  0.000  0.000  0.000  0.298
    3  0.000  0.000  0.014  0.000  0.000  0.000  0.051  0.000  0.000  0.065
    4  0.000  0.000  0.014  0.000  0.000  0.000  0.051  0.000  0.000  0.065
tot    0.000  0.000  0.624  0.000  0.000  0.000  0.102  0.000  0.000  0.726
```

The filled states of r²SCAN, per eV and atom, summed from VASP's projections with a Gaussian of standard deviation 0.15 eV, and the two spectra in barns per eV and atom, are below. Rows with next to no filled states are left out.

| Binding energy (eV) | N s | N p | Al s | Al p | Al d | At 1.5 keV | At 6 keV |
| --- | --- | --- | --- | --- | --- | --- | --- |
| -0.2 | 0.000 | 0.003 | 0.000 | 0.000 | 0.000 | 0.803 | 0.00449 |
| 0.0 | 0.000 | 0.025 | 0.000 | 0.002 | 0.004 | 2.9 | 0.0169 |
| 0.2 | 0.000 | 0.103 | 0.000 | 0.008 | 0.016 | 7.61 | 0.0472 |
| 0.4 | 0.000 | 0.221 | 0.001 | 0.022 | 0.032 | 15.7 | 0.107 |
| 0.6 | 0.001 | 0.369 | 0.002 | 0.050 | 0.048 | 26.9 | 0.202 |
| 0.8 | 0.001 | 0.543 | 0.005 | 0.088 | 0.062 | 38.1 | 0.316 |
| 1.0 | 0.003 | 0.567 | 0.009 | 0.102 | 0.061 | 44.1 | 0.405 |
| 1.2 | 0.003 | 0.468 | 0.010 | 0.091 | 0.049 | 44 | 0.444 |
| 1.4 | 0.002 | 0.376 | 0.011 | 0.081 | 0.037 | 42.1 | 0.466 |
| 1.6 | 0.002 | 0.378 | 0.015 | 0.088 | 0.035 | 41.5 | 0.498 |
| 1.8 | 0.003 | 0.330 | 0.015 | 0.081 | 0.030 | 41.2 | 0.533 |
| 2.0 | 0.006 | 0.279 | 0.017 | 0.069 | 0.026 | 40.9 | 0.575 |
| 2.2 | 0.006 | 0.269 | 0.022 | 0.069 | 0.023 | 40 | 0.601 |
| 2.4 | 0.003 | 0.232 | 0.020 | 0.064 | 0.018 | 37.5 | 0.589 |
| 2.6 | 0.004 | 0.189 | 0.018 | 0.052 | 0.016 | 35.3 | 0.589 |
| 2.8 | 0.006 | 0.158 | 0.023 | 0.040 | 0.014 | 35.1 | 0.63 |
| 3.0 | 0.006 | 0.149 | 0.025 | 0.039 | 0.013 | 36.7 | 0.693 |
| 3.2 | 0.005 | 0.166 | 0.030 | 0.046 | 0.013 | 39.4 | 0.766 |
| 3.4 | 0.008 | 0.157 | 0.033 | 0.041 | 0.013 | 40.9 | 0.82 |
| 3.6 | 0.010 | 0.129 | 0.031 | 0.031 | 0.013 | 39.9 | 0.828 |
| 3.8 | 0.008 | 0.095 | 0.028 | 0.021 | 0.009 | 39.9 | 0.86 |
| 4.0 | 0.010 | 0.115 | 0.040 | 0.024 | 0.010 | 44.6 | 0.992 |
| 4.2 | 0.011 | 0.128 | 0.046 | 0.026 | 0.012 | 52 | 1.18 |
| 4.4 | 0.011 | 0.137 | 0.057 | 0.026 | 0.012 | 60.5 | 1.39 |
| 4.6 | 0.014 | 0.156 | 0.065 | 0.032 | 0.014 | 71 | 1.65 |
| 4.8 | 0.012 | 0.195 | 0.084 | 0.044 | 0.014 | 81.3 | 1.9 |
| 5.0 | 0.010 | 0.216 | 0.099 | 0.050 | 0.014 | 83.3 | 1.97 |
| 5.2 | 0.006 | 0.158 | 0.077 | 0.036 | 0.009 | 72.9 | 1.74 |
| 5.4 | 0.004 | 0.121 | 0.061 | 0.029 | 0.006 | 56.7 | 1.36 |
| 5.6 | 0.002 | 0.088 | 0.046 | 0.021 | 0.004 | 39.1 | 0.945 |
| 5.8 | 0.001 | 0.035 | 0.019 | 0.009 | 0.001 | 21.4 | 0.521 |
| 6.0 | 0.000 | 0.009 | 0.005 | 0.003 | 0.000 | 8.61 | 0.209 |
| 6.2 | 0.000 | 0.002 | 0.001 | 0.001 | 0.000 | 2.5 | 0.0604 |
| 13.0 | 0.014 | 0.000 | 0.000 | 0.002 | 0.001 | 57 | 1.01 |
| 13.2 | 0.158 | 0.000 | 0.002 | 0.021 | 0.009 | 159 | 2.81 |
| 13.4 | 0.432 | 0.000 | 0.008 | 0.056 | 0.024 | 276 | 4.92 |
| 13.6 | 0.469 | 0.001 | 0.017 | 0.058 | 0.025 | 334 | 5.99 |
| 13.8 | 0.393 | 0.001 | 0.025 | 0.045 | 0.019 | 320 | 5.8 |
| 14.0 | 0.335 | 0.001 | 0.031 | 0.036 | 0.014 | 272 | 5 |
| 14.2 | 0.237 | 0.001 | 0.028 | 0.024 | 0.009 | 216 | 4.02 |
| 14.4 | 0.182 | 0.001 | 0.027 | 0.017 | 0.006 | 168 | 3.17 |
| 14.6 | 0.144 | 0.001 | 0.025 | 0.012 | 0.004 | 133 | 2.54 |
| 14.8 | 0.110 | 0.001 | 0.022 | 0.008 | 0.003 | 108 | 2.08 |
| 15.0 | 0.096 | 0.001 | 0.022 | 0.006 | 0.002 | 89.7 | 1.76 |
| 15.2 | 0.079 | 0.000 | 0.020 | 0.004 | 0.001 | 74.4 | 1.47 |
| 15.4 | 0.059 | 0.000 | 0.017 | 0.002 | 0.001 | 59.7 | 1.19 |
| 15.6 | 0.049 | 0.000 | 0.015 | 0.002 | 0.000 | 45.5 | 0.916 |
| 15.8 | 0.030 | 0.000 | 0.010 | 0.001 | 0.000 | 30.2 | 0.612 |
| 16.0 | 0.013 | 0.000 | 0.004 | 0.000 | 0.000 | 15.8 | 0.321 |
| 16.2 | 0.002 | 0.000 | 0.001 | 0.000 | 0.000 | 5.84 | 0.119 |

The peaks at 1.5 keV are below. A peak's place in LAK is the energy that has the same share of the electrons above it.

| Phase | Binding energy (eV) | In LAK (eV) | Height (b/eV per atom) | Made of |
| --- | --- | --- | --- | --- |
| AlN | 1.1 ± <0.1 | 1.1 | 44.6 | N p 46%, Al p 36%, Al s 15% |
| AlN | 4.9 ± 0.1 | 4.8 | 83.9 | Al s 72% |
| AlN | 13.6 ± 0.4 | 14.0 | 334 | N s 94% |

### TiN, a competing phase

In r²SCAN, on a 15×15×15 mesh, the Fermi level is at 12.4646 eV. The settings and the last cycles are below, and then, as a sample of VASP's projections, those of the highest filled band at the first k-point. The atoms are 1 N, 1 Ti, in that order.

```
ENCUT = 500
ISMEAR = 0
SIGMA = 0.1
METAGGA = R2SCAN
LORBIT = 1
RWIGS = 0.85 1.45

       N       E                     dE             d eps       ncg     rms          rms(c)
DAV:   6    -0.282704695903E+02   -0.59643E-05   -0.98017E-06  5728   0.457E-02    0.238E-03
DAV:   7    -0.282704686565E+02    0.93378E-06   -0.85319E-07  3584   0.229E-02
   1 F= -.28270469E+02 E0= -.28268672E+02  d E =-.359250E-02

band    11 # energy   11.84552506 # occ.  2.00000000
ion      s     py     pz     px    dxy    dyz    dz2    dxz  x2-y2  fy3x2   fxyz   fyz2    fz3   fxz2   fzx2    fx3    tot
    1  0.000  0.000  0.000  0.000  0.000  0.005  0.000  0.005  0.000  0.000  0.000  0.000  0.000  0.000  0.000  0.000  0.010
    2  0.000  0.000  0.000  0.000  0.000  0.439  0.000  0.440  0.000  0.000  0.000  0.000  0.000  0.000  0.000  0.000  0.879
tot    0.000  0.000  0.000  0.000  0.000  0.444  0.000  0.445  0.000  0.000  0.000  0.000  0.000  0.000  0.000  0.000  0.890
```

In LAK, on a 15×15×15 mesh, the Fermi level is at 12.8028 eV. The settings and the last cycles are below, and then, as a sample of VASP's projections, those of the highest filled band at the first k-point. The atoms are 1 N, 1 Ti, in that order.

```
ENCUT = 500
ISMEAR = 0
SIGMA = 0.1
METAGGA = LAK
LORBIT = 1
RWIGS = 0.85 1.45

       N       E                     dE             d eps       ncg     rms          rms(c)
DAV:   7    -0.154788216466E+02    0.48911E-05   -0.26802E-06  4032   0.255E-02    0.202E-03
DAV:   8    -0.154788196552E+02    0.19914E-05   -0.50076E-07  2768   0.242E-02
   1 F= -.15478820E+02 E0= -.15477072E+02  d E =-.349435E-02

band    11 # energy   12.19466199 # occ.  2.00000000
ion      s     py     pz     px    dxy    dyz    dz2    dxz  x2-y2  fy3x2   fxyz   fyz2    fz3   fxz2   fzx2    fx3    tot
    1  0.000  0.000  0.000  0.000  0.000  0.005  0.000  0.005  0.000  0.000  0.000  0.000  0.000  0.000  0.000  0.000  0.010
    2  0.000  0.000  0.000  0.000  0.000  0.439  0.000  0.440  0.000  0.000  0.000  0.000  0.000  0.000  0.000  0.000  0.880
tot    0.000  0.000  0.000  0.000  0.000  0.444  0.000  0.445  0.000  0.000  0.000  0.000  0.000  0.000  0.000  0.000  0.890
```

The filled states of r²SCAN, per eV and atom, summed from VASP's projections with a Gaussian of standard deviation 0.15 eV, and the two spectra in barns per eV and atom, are below. Rows with next to no filled states are left out.

| Binding energy (eV) | N s | N p | Ti s | Ti p | Ti d | Ti f | At 1.5 keV | At 6 keV |
| --- | --- | --- | --- | --- | --- | --- | --- | --- |
| -0.4 | 0.000 | 0.000 | 0.000 | 0.000 | 0.002 | 0.000 | 2.25 | 0.014 |
| -0.2 | 0.000 | 0.004 | 0.000 | 0.000 | 0.033 | 0.001 | 7.82 | 0.0484 |
| 0.0 | 0.001 | 0.019 | 0.001 | 0.000 | 0.161 | 0.006 | 16.8 | 0.101 |
| 0.2 | 0.001 | 0.033 | 0.002 | 0.001 | 0.257 | 0.010 | 23.8 | 0.138 |
| 0.4 | 0.001 | 0.030 | 0.001 | 0.002 | 0.239 | 0.009 | 25.1 | 0.139 |
| 0.6 | 0.001 | 0.023 | 0.001 | 0.001 | 0.190 | 0.007 | 23.1 | 0.127 |
| 0.8 | 0.001 | 0.030 | 0.001 | 0.002 | 0.195 | 0.008 | 20.7 | 0.118 |
| 1.0 | 0.000 | 0.027 | 0.001 | 0.002 | 0.152 | 0.007 | 17.6 | 0.102 |
| 1.2 | 0.000 | 0.017 | 0.001 | 0.001 | 0.108 | 0.004 | 14 | 0.0796 |
| 1.4 | 0.000 | 0.017 | 0.000 | 0.002 | 0.090 | 0.004 | 11.7 | 0.0659 |
| 1.6 | 0.000 | 0.020 | 0.000 | 0.002 | 0.098 | 0.005 | 10.3 | 0.0588 |
| 1.8 | 0.000 | 0.013 | 0.000 | 0.001 | 0.061 | 0.003 | 8.33 | 0.048 |
| 2.0 | 0.000 | 0.010 | 0.000 | 0.001 | 0.049 | 0.002 | 6.49 | 0.0364 |
| 2.2 | 0.000 | 0.010 | 0.000 | 0.001 | 0.042 | 0.002 | 5.35 | 0.0295 |
| 2.4 | 0.000 | 0.010 | 0.000 | 0.001 | 0.032 | 0.002 | 4.6 | 0.027 |
| 2.6 | 0.000 | 0.016 | 0.000 | 0.002 | 0.025 | 0.003 | 4.05 | 0.0269 |
| 2.8 | 0.000 | 0.020 | 0.000 | 0.002 | 0.013 | 0.004 | 3.85 | 0.0292 |
| 3.0 | 0.000 | 0.026 | 0.000 | 0.002 | 0.015 | 0.004 | 4.51 | 0.0378 |
| 3.2 | 0.000 | 0.038 | 0.000 | 0.003 | 0.018 | 0.006 | 6.57 | 0.0598 |
| 3.4 | 0.000 | 0.060 | 0.000 | 0.007 | 0.024 | 0.009 | 10.7 | 0.105 |
| 3.6 | 0.000 | 0.100 | 0.000 | 0.015 | 0.034 | 0.014 | 17.1 | 0.175 |
| 3.8 | 0.000 | 0.137 | 0.001 | 0.022 | 0.051 | 0.018 | 25.1 | 0.264 |
| 4.0 | 0.001 | 0.188 | 0.002 | 0.030 | 0.084 | 0.023 | 33.3 | 0.356 |
| 4.2 | 0.001 | 0.212 | 0.002 | 0.037 | 0.104 | 0.024 | 39.6 | 0.423 |
| 4.4 | 0.001 | 0.212 | 0.002 | 0.035 | 0.118 | 0.022 | 44.5 | 0.477 |
| 4.6 | 0.001 | 0.238 | 0.004 | 0.036 | 0.146 | 0.022 | 52.2 | 0.569 |
| 4.8 | 0.002 | 0.302 | 0.006 | 0.050 | 0.194 | 0.025 | 63.7 | 0.705 |
| 5.0 | 0.002 | 0.352 | 0.007 | 0.057 | 0.240 | 0.025 | 76.4 | 0.833 |
| 5.2 | 0.001 | 0.397 | 0.006 | 0.059 | 0.290 | 0.023 | 92.1 | 0.983 |
| 5.4 | 0.002 | 0.543 | 0.010 | 0.079 | 0.412 | 0.025 | 112 | 1.2 |
| 5.6 | 0.003 | 0.623 | 0.014 | 0.097 | 0.483 | 0.023 | 127 | 1.38 |
| 5.8 | 0.002 | 0.547 | 0.009 | 0.115 | 0.415 | 0.013 | 121 | 1.38 |
| 6.0 | 0.002 | 0.326 | 0.008 | 0.094 | 0.214 | 0.007 | 99 | 1.27 |
| 6.2 | 0.002 | 0.173 | 0.014 | 0.070 | 0.070 | 0.005 | 79.3 | 1.26 |
| 6.4 | 0.003 | 0.173 | 0.024 | 0.068 | 0.064 | 0.006 | 73.6 | 1.44 |
| 6.6 | 0.003 | 0.178 | 0.033 | 0.056 | 0.077 | 0.006 | 78.4 | 1.76 |
| 6.8 | 0.004 | 0.213 | 0.050 | 0.054 | 0.105 | 0.007 | 86.7 | 2.14 |
| 7.0 | 0.005 | 0.229 | 0.064 | 0.046 | 0.122 | 0.008 | 90.4 | 2.41 |
| 7.2 | 0.004 | 0.187 | 0.063 | 0.029 | 0.104 | 0.007 | 85.2 | 2.43 |
| 7.4 | 0.003 | 0.165 | 0.065 | 0.021 | 0.095 | 0.006 | 73.3 | 2.2 |
| 7.6 | 0.002 | 0.107 | 0.047 | 0.012 | 0.062 | 0.003 | 58 | 1.82 |
| 7.8 | 0.002 | 0.082 | 0.040 | 0.008 | 0.048 | 0.002 | 43.7 | 1.42 |
| 8.0 | 0.001 | 0.054 | 0.028 | 0.004 | 0.032 | 0.001 | 31.9 | 1.07 |
| 8.2 | 0.000 | 0.039 | 0.023 | 0.002 | 0.024 | 0.001 | 22.1 | 0.76 |
| 8.4 | 0.000 | 0.022 | 0.013 | 0.001 | 0.013 | 0.000 | 13.4 | 0.47 |
| 8.6 | 0.000 | 0.007 | 0.004 | 0.000 | 0.004 | 0.000 | 6.24 | 0.223 |
| 8.8 | 0.000 | 0.001 | 0.000 | 0.000 | 0.000 | 0.000 | 2.02 | 0.0729 |
| 15.6 | 0.007 | 0.000 | 0.000 | 0.002 | 0.000 | 0.000 | 32 | 0.561 |
| 15.8 | 0.066 | 0.000 | 0.001 | 0.014 | 0.003 | 0.004 | 106 | 1.87 |
| 16.0 | 0.244 | 0.000 | 0.003 | 0.044 | 0.021 | 0.011 | 242 | 4.3 |
| 16.2 | 0.518 | 0.001 | 0.010 | 0.077 | 0.065 | 0.020 | 395 | 7.05 |
| 16.4 | 0.644 | 0.001 | 0.020 | 0.080 | 0.098 | 0.020 | 472 | 8.54 |
| 16.6 | 0.530 | 0.001 | 0.028 | 0.055 | 0.088 | 0.013 | 436 | 8.06 |
| 16.8 | 0.377 | 0.001 | 0.032 | 0.034 | 0.061 | 0.008 | 332 | 6.33 |
| 17.0 | 0.214 | 0.001 | 0.028 | 0.021 | 0.025 | 0.004 | 220 | 4.36 |
| 17.2 | 0.112 | 0.000 | 0.022 | 0.012 | 0.006 | 0.002 | 136 | 2.83 |
| 17.4 | 0.079 | 0.000 | 0.020 | 0.008 | 0.002 | 0.001 | 87.9 | 1.94 |
| 17.6 | 0.057 | 0.000 | 0.017 | 0.005 | 0.001 | 0.001 | 62.8 | 1.44 |
| 17.8 | 0.044 | 0.000 | 0.014 | 0.003 | 0.000 | 0.000 | 46.2 | 1.09 |
| 18.0 | 0.030 | 0.000 | 0.011 | 0.001 | 0.000 | 0.000 | 32 | 0.772 |
| 18.2 | 0.017 | 0.000 | 0.006 | 0.000 | 0.000 | 0.000 | 18.9 | 0.464 |
| 18.4 | 0.005 | 0.000 | 0.002 | 0.000 | 0.000 | 0.000 | 8.49 | 0.211 |
| 18.6 | 0.000 | 0.000 | 0.000 | 0.000 | 0.000 | 0.000 | 2.62 | 0.0654 |

The peaks at 1.5 keV are below. A peak's place in LAK is the energy that has the same share of the electrons above it.

| Phase | Binding energy (eV) | In LAK (eV) | Height (b/eV per atom) | Made of |
| --- | --- | --- | --- | --- |
| TiN | 0.3 ± <0.1 | 0.3 | 25.1 | Ti d 86% |
| TiN | 5.7 ± 0.1 | 5.8 | 127 | Ti p 44%, Ti d 31%, N p 17% |
| TiN | 7.0 ± 0.1 | 7.1 | 90.4 | Ti s 49%, Ti p 27%, Ti d 12% |
| TiN | 16.4 ± 0.6 | 17.0 | 472 | N s 87% |

### K2S, a competing phase

In r²SCAN, on a 7×7×7 mesh, the highest filled level is at 1.2268 eV. The settings and the last cycles are below, and then, as a sample of VASP's projections, those of the highest filled band at the first k-point. The atoms are 1 S, 2 K, in that order.

```
ENCUT = 500
ISMEAR = 0
SIGMA = 0.03
METAGGA = R2SCAN
LORBIT = 1
RWIGS = 1.1 1.45

       N       E                     dE             d eps       ncg     rms          rms(c)
DAV:   5    -0.287205319394E+02   -0.10193E-04   -0.53175E-05  1856   0.411E-02    0.828E-03
DAV:   6    -0.287205315046E+02    0.43484E-06   -0.18323E-06  1664   0.611E-03
   1 F= -.28720532E+02 E0= -.28720532E+02  d E =-.485331E-32

band    12 # energy    1.01768502 # occ.  2.00000000
ion      s     py     pz     px    dxy    dyz    dz2    dxz  x2-y2    tot
    1  0.000  0.141  0.136  0.141  0.000  0.000  0.000  0.000  0.000  0.418
    2  0.000  0.001  0.001  0.001  0.007  0.007  0.000  0.007  0.000  0.023
    3  0.000  0.001  0.001  0.001  0.007  0.007  0.000  0.007  0.000  0.023
tot    0.000  0.143  0.137  0.143  0.013  0.014  0.000  0.014  0.000  0.464
```

In LAK, on a 7×7×7 mesh, the highest filled level is at 1.1993 eV. The settings and the last cycles are below, and then, as a sample of VASP's projections, those of the highest filled band at the first k-point. The atoms are 1 S, 2 K, in that order.

```
ENCUT = 500
ISMEAR = 0
SIGMA = 0.03
METAGGA = LAK
LORBIT = 1
RWIGS = 1.1 1.45

       N       E                     dE             d eps       ncg     rms          rms(c)
DAV:   5    -0.632152775935E+01   -0.14148E-05   -0.41159E-04  2064   0.127E-01    0.455E-02
DAV:   6    -0.632152616578E+01    0.15936E-05   -0.88133E-06  1872   0.229E-02
   1 F= -.63215262E+01 E0= -.63215262E+01  d E =-.501616E-30

band    12 # energy    0.99653855 # occ.  2.00000000
ion      s     py     pz     px    dxy    dyz    dz2    dxz  x2-y2    tot
    1  0.000  0.210  0.000  0.210  0.000  0.000  0.000  0.000  0.000  0.420
    2  0.000  0.001  0.000  0.001  0.000  0.010  0.000  0.010  0.000  0.022
    3  0.000  0.001  0.000  0.001  0.000  0.010  0.000  0.010  0.000  0.022
tot    0.000  0.213  0.000  0.213  0.000  0.020  0.000  0.020  0.000  0.465
```

The filled states of r²SCAN, per eV and atom, summed from VASP's projections with a Gaussian of standard deviation 0.15 eV, and the two spectra in barns per eV and atom, are below. Rows with next to no filled states are left out.

| Binding energy (eV) | S s | S p | K s | K p | K d | At 1.5 keV | At 6 keV |
| --- | --- | --- | --- | --- | --- | --- | --- |
| -0.4 | 0.000 | 0.011 | 0.000 | 0.001 | 0.000 | 61.4 | 0.618 |
| -0.2 | 0.000 | 0.239 | 0.000 | 0.013 | 0.010 | 201 | 2.05 |
| 0.0 | 0.000 | 1.103 | 0.005 | 0.056 | 0.052 | 384 | 4.01 |
| 0.2 | 0.000 | 1.237 | 0.015 | 0.057 | 0.060 | 456 | 5.01 |
| 0.4 | 0.001 | 0.749 | 0.033 | 0.031 | 0.028 | 385 | 4.59 |
| 0.6 | 0.001 | 0.552 | 0.038 | 0.020 | 0.017 | 255 | 3.31 |
| 0.8 | 0.000 | 0.154 | 0.012 | 0.004 | 0.005 | 126 | 1.72 |
| 1.0 | 0.000 | 0.011 | 0.001 | 0.000 | 0.000 | 40.2 | 0.565 |
| 9.4 | 0.022 | 0.000 | 0.000 | 0.002 | 0.000 | 203 | 6.7 |
| 9.6 | 0.342 | 0.000 | 0.001 | 0.030 | 0.001 | 550 | 18.2 |
| 9.8 | 1.008 | 0.000 | 0.002 | 0.084 | 0.004 | 823 | 27.2 |
| 10.0 | 0.607 | 0.000 | 0.002 | 0.045 | 0.002 | 683 | 22.6 |
| 10.2 | 0.087 | 0.000 | 0.000 | 0.005 | 0.000 | 317 | 10.5 |
| 10.4 | 0.003 | 0.000 | 0.000 | 0.000 | 0.000 | 83 | 2.76 |
| 12.4 | 0.000 | 0.000 | 0.000 | 0.007 | 0.000 | 232 | 2.72 |
| 12.6 | 0.000 | 0.000 | 0.000 | 0.320 | 0.000 | 999 | 11.7 |
| 12.8 | 0.001 | 0.001 | 0.000 | 2.824 | 0.000 | 2530 | 29.7 |
| 13.0 | 0.009 | 0.002 | 0.000 | 6.409 | 0.000 | 3920 | 46.2 |
| 13.2 | 0.026 | 0.003 | 0.000 | 5.936 | 0.000 | 3830 | 45.3 |
| 13.4 | 0.028 | 0.001 | 0.000 | 2.515 | 0.000 | 2390 | 28.5 |
| 13.6 | 0.007 | 0.000 | 0.000 | 0.369 | 0.000 | 947 | 11.4 |
| 13.8 | 0.000 | 0.000 | 0.000 | 0.015 | 0.000 | 231 | 2.81 |
| 29.8 | 0.000 | 0.000 | 0.008 | 0.000 | 0.000 | 458 | 18.2 |
| 30.0 | 0.000 | 0.000 | 0.334 | 0.000 | 0.000 | 1680 | 66.8 |
| 30.2 | 0.000 | 0.000 | 2.378 | 0.000 | 0.000 | 3340 | 133 |
| 30.4 | 0.000 | 0.000 | 2.931 | 0.000 | 0.000 | 3590 | 143 |
| 30.6 | 0.000 | 0.000 | 0.626 | 0.000 | 0.000 | 2090 | 83.2 |
| 30.8 | 0.000 | 0.000 | 0.023 | 0.000 | 0.000 | 660 | 26.3 |

The peaks at 1.5 keV are below. A peak's place in LAK is the energy that has the same share of the electrons above it.

| Phase | Binding energy (eV) | In LAK (eV) | Height (b/eV per atom) | Made of |
| --- | --- | --- | --- | --- |
| K2S | 0.2 ± <0.1 | 0.2 | 456 | S p 88% |
| K2S | 9.8 ± 0.2 | 10.0 | 823 | S s 95% |
| K2S | 13.1 ± 0.1 | 13.2 | 4100 | K p 99% |
| K2S | 30.3 ± 0.4 | 30.7 | 3740 | K s 100% |

### N2, a competing phase

In r²SCAN, on a 5×5×5 mesh, the highest filled level is at -6.0594 eV. The settings and the last cycles are below, and then, as a sample of VASP's projections, those of the highest filled band at the first k-point. The atoms are 8 N, in that order.

```
ENCUT = 500
ISMEAR = 0
SIGMA = 0.03
METAGGA = R2SCAN
LORBIT = 1
RWIGS = 0.85

       N       E                     dE             d eps       ncg     rms          rms(c)
DAV:   6    -0.736241339863E+02    0.23248E-04   -0.34552E-06   688   0.204E-02    0.128E-03
DAV:   7    -0.736241299594E+02    0.40269E-05   -0.84014E-07   592   0.980E-03
   1 F= -.73624130E+02 E0= -.73624130E+02  d E =-.110711E-26

band    20 # energy   -6.09044991 # occ.  2.00000000
ion      s     py     pz     px    dxy    dyz    dz2    dxz  x2-y2    tot
    1  0.010  0.030  0.029  0.028  0.001  0.001  0.000  0.001  0.000  0.098
    2  0.009  0.028  0.027  0.026  0.000  0.001  0.000  0.001  0.000  0.092
    3  0.010  0.030  0.029  0.028  0.001  0.001  0.000  0.001  0.000  0.100
    4  0.010  0.029  0.028  0.027  0.000  0.001  0.000  0.001  0.000  0.094
    5  0.010  0.030  0.029  0.028  0.001  0.001  0.000  0.001  0.000  0.098
    6  0.009  0.028  0.027  0.026  0.000  0.001  0.000  0.001  0.000  0.092
    7  0.010  0.030  0.029  0.028  0.001  0.001  0.000  0.001  0.000  0.100
    8  0.010  0.029  0.028  0.027  0.000  0.001  0.000  0.001  0.000  0.094
tot    0.078  0.234  0.227  0.216  0.004  0.005  0.000  0.004  0.000  0.769
```

In LAK, on a 5×5×5 mesh, the highest filled level is at -6.1469 eV. The settings and the last cycles are below, and then, as a sample of VASP's projections, those of the highest filled band at the first k-point. The atoms are 8 N, in that order.

```
ENCUT = 500
ISMEAR = 0
SIGMA = 0.03
METAGGA = LAK
LORBIT = 1
RWIGS = 0.85

       N       E                     dE             d eps       ncg     rms          rms(c)
DAV:   8    -0.671872073948E+02    0.11224E-04   -0.74030E-07   568   0.137E-02    0.601E-04
DAV:   9    -0.671872109972E+02   -0.36025E-05   -0.20022E-07   504   0.512E-03
   1 F= -.67187211E+02 E0= -.67187211E+02  d E =-.306064E-15

band    20 # energy   -6.18088997 # occ.  2.00000000
ion      s     py     pz     px    dxy    dyz    dz2    dxz  x2-y2    tot
    1  0.010  0.027  0.029  0.028  0.001  0.000  0.000  0.001  0.000  0.096
    2  0.010  0.027  0.029  0.028  0.001  0.000  0.000  0.001  0.000  0.096
    3  0.010  0.027  0.029  0.028  0.001  0.000  0.000  0.001  0.000  0.096
    4  0.010  0.027  0.029  0.028  0.001  0.000  0.000  0.001  0.000  0.096
    5  0.010  0.027  0.029  0.028  0.001  0.000  0.000  0.001  0.000  0.096
    6  0.010  0.027  0.029  0.028  0.001  0.000  0.000  0.001  0.000  0.096
    7  0.010  0.027  0.029  0.028  0.001  0.000  0.000  0.001  0.000  0.096
    8  0.010  0.027  0.029  0.028  0.001  0.000  0.000  0.001  0.000  0.096
tot    0.076  0.217  0.235  0.228  0.004  0.004  0.000  0.005  0.000  0.769
```

The filled states of r²SCAN, per eV and atom, summed from VASP's projections with a Gaussian of standard deviation 0.15 eV, and the two spectra in barns per eV and atom, are below. Rows with next to no filled states are left out.

| Binding energy (eV) | N s | N p | N d | At 1.5 keV | At 6 keV |
| --- | --- | --- | --- | --- | --- |
| -0.4 | 0.001 | 0.010 | 0.000 | 15.9 | 0.212 |
| -0.2 | 0.025 | 0.232 | 0.005 | 51.9 | 0.69 |
| 0.0 | 0.113 | 1.062 | 0.021 | 97.2 | 1.29 |
| 0.2 | 0.127 | 1.257 | 0.026 | 107 | 1.41 |
| 0.4 | 0.053 | 0.582 | 0.013 | 73.6 | 0.956 |
| 0.6 | 0.014 | 0.182 | 0.005 | 34.6 | 0.435 |
| 0.8 | 0.004 | 0.066 | 0.002 | 18.1 | 0.178 |
| 1.0 | 0.002 | 0.260 | 0.010 | 27.5 | 0.171 |
| 1.2 | 0.005 | 1.315 | 0.052 | 53.9 | 0.313 |
| 1.4 | 0.013 | 1.975 | 0.077 | 76.3 | 0.469 |
| 1.6 | 0.023 | 1.834 | 0.069 | 75.9 | 0.501 |
| 1.8 | 0.015 | 1.069 | 0.040 | 52.3 | 0.362 |
| 2.0 | 0.002 | 0.191 | 0.007 | 23.3 | 0.165 |
| 2.2 | 0.000 | 0.008 | 0.000 | 6.33 | 0.0448 |
| 3.2 | 0.000 | 0.000 | 0.000 | 30.1 | 0.53 |
| 3.4 | 0.030 | 0.010 | 0.000 | 147 | 2.58 |
| 3.6 | 0.417 | 0.138 | 0.004 | 396 | 6.97 |
| 3.8 | 1.242 | 0.414 | 0.011 | 590 | 10.4 |
| 4.0 | 0.725 | 0.243 | 0.006 | 484 | 8.51 |
| 4.2 | 0.078 | 0.026 | 0.001 | 217 | 3.82 |
| 4.4 | 0.001 | 0.001 | 0.000 | 53.3 | 0.938 |
| 18.6 | 0.002 | 0.001 | 0.000 | 88 | 1.54 |
| 18.8 | 0.131 | 0.054 | 0.006 | 352 | 6.17 |
| 19.0 | 1.193 | 0.491 | 0.058 | 760 | 13.3 |
| 19.2 | 1.875 | 0.771 | 0.091 | 891 | 15.6 |
| 19.4 | 0.510 | 0.209 | 0.025 | 565 | 9.91 |
| 19.6 | 0.024 | 0.010 | 0.001 | 194 | 3.41 |

The peaks at 1.5 keV are below. A peak's place in LAK is the energy that has the same share of the electrons above it.

| Phase | Binding energy (eV) | In LAK (eV) | Height (b/eV per atom) | Made of |
| --- | --- | --- | --- | --- |
| N2 | 0.1 ± <0.1 | 0.1 | 109 | N s 65%, N p 35% |
| N2 | 1.5 ± <0.1 | 1.5 | 79.4 | N p 85%, N s 15% |
| N2 | 3.8 ± 0.2 | 4.0 | 590 | N s 98% |
| N2 | 19.2 ± 0.4 | 19.6 | 891 | N s 98% |

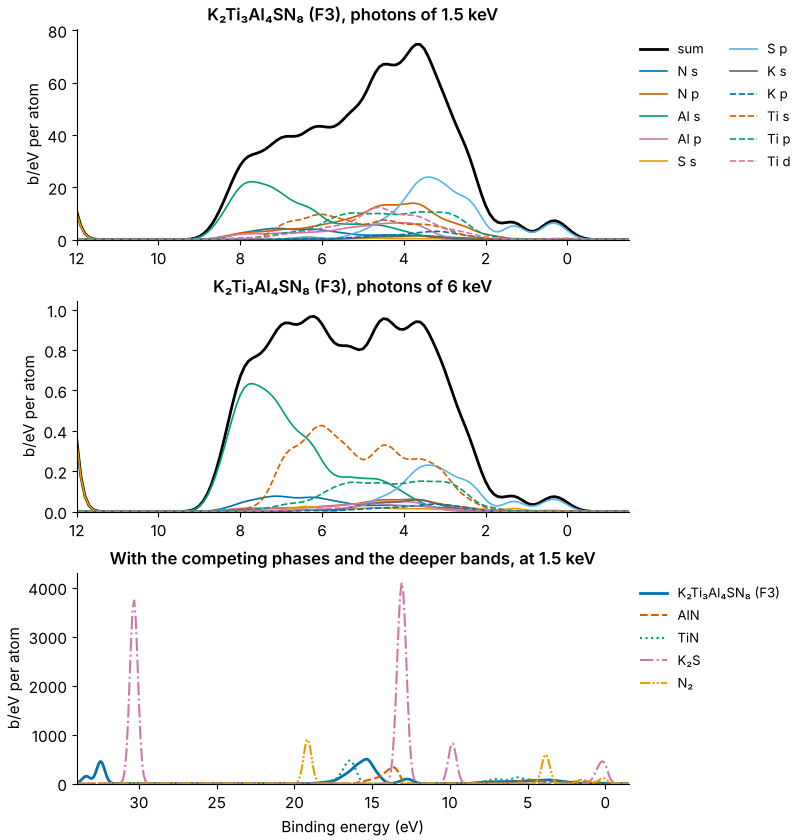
The valence photoemission of K2Ti3Al4SN8 (F3) in r²SCAN without spin–orbit coupling, by orbital at two photon energies, and beside its competing phases. Each crystal's energies are counted from its own valence top, or Fermi level if it has no gap, and lines are drawn 0.6 eV wide. The first two panels are scaled to the upper band, so a deeper peak may run off them.

### Wall times

Each is the whole time from the start to the converged result. Like runs can differ several times over from one machine to another.

```
VASP, r²SCAN, valence states, K2Ti3Al4SN8 (F3-1), 36 atoms, 500 eV, 12×7×2 k-points: 43.6 min on 16 virtual CPU cores (AMD EPYC)
VASP, LAK, valence states, K2Ti3Al4SN8 (F3-1), 36 atoms, 500 eV, 12×7×2 k-points: 30.8 min on 16 virtual CPU cores (AMD EPYC)
VASP, r²SCAN, valence states, K2Ti3Al4SN8 (F3-4), 36 atoms, 500 eV, 12×7×2 k-points: 57.8 min on 16 virtual CPU cores (AMD EPYC)
VASP, LAK, valence states, K2Ti3Al4SN8 (F3-4), 36 atoms, 500 eV, 12×7×2 k-points: 60.8 min on 16 virtual CPU cores (Intel(R) Xeon(R) Processor @ 2.80GHz)
VASP, r²SCAN, valence states, AlN, 4 atoms, 500 eV, 10×10×6 k-points: 0.23 min on 16 virtual CPU cores (AMD EPYC)
VASP, LAK, valence states, AlN, 4 atoms, 500 eV, 10×10×6 k-points: 0.35 min on 16 virtual CPU cores (Intel(R) Xeon(R) Processor)
VASP, r²SCAN, valence states, TiN, 2 atoms, 500 eV, 15×15×15 k-points: 0.30 min on 16 virtual CPU cores (AMD EPYC)
VASP, LAK, valence states, TiN, 2 atoms, 500 eV, 15×15×15 k-points: 0.40 min on 16 virtual CPU cores (AMD EPYC)
VASP, r²SCAN, valence states, K2S, 3 atoms, 500 eV, 7×7×7 k-points: 0.30 min on 16 virtual CPU cores (Intel(R) Xeon(R) Processor)
VASP, LAK, valence states, K2S, 3 atoms, 500 eV, 7×7×7 k-points: 0.12 min on 16 virtual CPU cores (AMD EPYC)
VASP, r²SCAN, valence states, N2, 8 atoms, 500 eV, 5×5×5 k-points: 0.18 min on 16 virtual CPU cores (AMD EPYC)
VASP, LAK, valence states, N2, 8 atoms, 500 eV, 5×5×5 k-points: 0.27 min on 16 virtual CPU cores (AMD EPYC)
```

## Native point defects in polymorph F3 of K₂Ti₃Al₄SN₈

### The set-up

The host is state F3-1, which belongs to polymorph F3. Its space group is P1, with 36 atoms in its smallest cell. Only one of the polymorph's orderings was used, and it stands for orderings with 76% of the weight at 300 K.

Each defect is put in a supercell of 72 atoms, whose edges are 6.13, 6.14 and 29.99 Å and whose angles are 90.5°, 92.6° and 118.4°. A defect lies 6.13 Å from its nearest image. The supercell's vectors are the rows (−1, −1, 0), (−1, 1, 0) and (0, 0, −1) in the small cell's. The cell is held at the perfect crystal's size and shape, as suits a dilute defect, and all the atoms move, with no symmetry imposed.

The energies are from VASP in r²SCAN+rVV10, with plane waves to 420 eV and lighter PAW datasets than the crystal's own relaxation had, as is usual for supercells. The supercell's k-mesh is 4×4×1, with a Gaussian smearing of 0.1 eV. The atoms are relaxed on it. A mesh with one more point along each axis then gives the energies that are used, and the difference measures their error. VASP's output for the small cell, with these settings, ended as follows.

```
       N       E                     dE             d eps       ncg     rms          rms(c)
...
DAV:  26    -0.365999460748E+03    0.69856E-02   -0.54033E-03 11646   0.310E-01    0.468E-01
DAV:  27    -0.365996797655E+03    0.26631E-02   -0.30458E-03 11493   0.183E-01    0.367E-01
DAV:  28    -0.365997056239E+03   -0.25858E-03   -0.65428E-04  9711   0.700E-02    0.358E-01
DAV:  29    -0.365997346474E+03   -0.29023E-03   -0.24312E-05  7524   0.211E-02    0.366E-01
DAV:  30    -0.365997148252E+03    0.19822E-03   -0.17557E-05  6111   0.204E-02    0.360E-01
DAV:  31    -0.365997244189E+03   -0.95936E-04   -0.13010E-03 11394   0.111E-01    0.352E-01
DAV:  32    -0.365997411624E+03   -0.16744E-03   -0.26420E-04 10944   0.781E-02    0.359E-01
DAV:  33    -0.365997408168E+03    0.34558E-05   -0.12464E-04  9423   0.270E-02
   1 F= -.36599741E+03 E0= -.36598752E+03  d E =-.197760E-01

  free  energy   TOTEN  =      -365.99740817 eV
  energy  without entropy=     -365.97763220  energy(sigma->0) =     -365.98752019
```

The perfect supercell's runs took 283 min of wall time on 16 CPU cores. VASP's last iterations for it, and its energy in eV, were these.

```
       N       E                     dE             d eps       ncg     rms          rms(c)
...
DAV:   6    -0.732009425181E+03   -0.84606E-02   -0.13449E-01  6248   0.117E+00    0.904E-01
DAV:   7    -0.731993174129E+03    0.16251E-01   -0.88529E-02  5656   0.709E-01    0.308E-01
DAV:   8    -0.731993103042E+03    0.71087E-04   -0.17490E-02  6160   0.654E-01    0.340E-01
DAV:   9    -0.731990938856E+03    0.21642E-02   -0.13220E-02  5776   0.256E-01    0.154E-01
DAV:  10    -0.731991178114E+03   -0.23926E-03   -0.34084E-03  5296   0.165E-01    0.137E-01
DAV:  11    -0.731991226946E+03   -0.48832E-04   -0.14251E-03  5864   0.103E-01
   1 F= -.73199123E+03 E0= -.73197245E+03  d E =-.375439E-01

  free  energy   TOTEN  =      -731.99122695 eV
  energy  without entropy=     -731.95368305  energy(sigma->0) =     -731.97245500
```

With the second sampling of k, which measures the error of the first, it gave this.

```
   1 F= -.73199148E+03 E0= -.73197606E+03  d E =-.308511E-01
```

With these settings the largest force in the small cell was 0.225 eV/Å, so its atoms were relaxed again, which left 0.195 eV/Å on a 11×6×1 mesh. All the work on the small cell took 31 min of wall time on 60 CPU cores. The perfect supercell's energy is −731.9724 eV, or −10.1663 eV per atom, against −365.9875/36 = −10.1663 from the small cell on that mesh. On the denser mesh the supercell's is −731.9761 eV, which is the one that the defects are compared with. The runs have no spin.

A defect's formation energy is

E_f = E_defect − E_perfect − Σ n_i μ_i,

where n_i atoms of element i are added from a reservoir at the chemical potential μ_i. With no gap to speak of in these runs, the electrons screen any charge, so only neutral cells are needed.

### The chemical potentials

The potentials must add up to the crystal's energy, and mustn't be so high that another phase would grow instead. From the competing phases that the structure search had relaxed in its learned potential, those that bound this region were picked, with the pure elements, and calculated with the supercells' settings. Each takes the form that that potential puts lowest at 0 K, or a nearly equal one, so molecular elements are solids or lone molecules with no thermal energy. A phase whose cell had already been relaxed in DFT, for the crystal's stability, keeps that cell, and only its atoms move. A large or difficult phase's cell was relaxed in the machine-learned potential that the table names, and only its atoms in DFT.

VASP's last line for each phase is this, with the cell that it's for.

```
Al2N2           1 F= -.38058537E+02 E0= -.38058537E+02  d E =-.353115E-15
S1K2            1 F= -.23011401E+02 E0= -.23011401E+02  d E =-.577494E-27
N1Ti1           1 F= -.25661883E+02 E0= -.25659439E+02  d E =-.488714E-02
Ti2             1 F= -.25395693E+02 E0= -.25391303E+02  d E =-.878019E-02
S32             1 F= -.25209725E+03 E0= -.25209725E+03  d E =-.267840E-29
K1              1 F= -.57124357E+01 E0= -.57098159E+01  d E =-.523957E-02
Al1             1 F= -.66687393E+01 E0= -.66677537E+01  d E =-.197128E-02
K1N2            1 F= -.24273652E+02 E0= -.24269336E+02  d E =-.863162E-02
K32Ti8S32       1 F= -.64742997E+03 E0= -.64742997E+03  d E =-.251336E-47
N8              1 F= -.71353963E+02 E0= -.71353963E+02  d E =-.110970E-37
```

A phase's energy is its E0 over its atoms, and its formation energy is that less the pure elements' in the same proportions. For the crystal that is −10.1663 − (0.1111 × (−5.7098) + 0.1667 × (−12.6957) + 0.2222 × (−6.6678) + 0.0556 × (−7.8780) + 0.4444 × (−8.9192)) = −1.532 eV per atom.

| Phase | Space group | Energy (eV/atom) | Formation energy (eV/atom) | In the learned potential | Source |
|---|---|---|---|---|---|
| AlN | P6_3mc | −9.5146 | −1.721 | −1.607 | DFT |
| K₂S | Fm-3m | −7.6705 | −1.238 | −1.245 | DFT |
| TiN | Fm-3m | −12.8297 | −2.022 | −1.774 | DFT |
| Ti | P6_3/mmc | −12.6957 | 0.000 | 0.000 | DFT |
| S | Fddd | −7.8780 | 0.000 | 0.000 | DFT |
| K | Fm-3m | −5.7098 | 0.000 | 0.000 | DFT |
| Al | Fm-3m | −6.6678 | 0.000 | 0.000 | DFT |
| KN₂ | I4/mmm | −8.0898 | −0.240 | −0.003 | DFT |
| K₄TiS₄ | P-43n | −8.9921 | −1.542 | −1.504 | DFT, in PET-MAD's cell |
| N | P2_13 | −8.9192 | 0.000 | 0.000 | DFT |
| K₂Ti₃Al₄SN₈ | P1 | −10.1663 | −1.532 |  | DFT |

With these settings the crystal lies 113 meV per atom above a mixture of AlN, K₂S, TiN and N, so no chemical potentials make it stable. A choice has to be made, and the one made here is to raise every other phase by those 113 meV per atom. The crystal then just touches that mixture, and the potentials can move only as far as the mixture's own can. This describes a metastable crystal that is kept from splitting, and a potential can exceed its pure element's by that much.

Writing Δμ for a potential less the pure element's, the crystal requires 0.1111 Δμ(K) + 0.1667 Δμ(Ti) + 0.2222 Δμ(Al) + 0.0556 Δμ(S) + 0.4444 Δμ(N) = −1.532 eV. The region's corners are these, in eV.

| Δμ(K) | Δμ(Ti) | Δμ(Al) | Δμ(S) | Δμ(N) | Phases that it touches |
|---|---|---|---|---|---|
| −1.14 | −3.93 | −3.33 | −1.09 | 0.11 | AlN, K₂S, TiN, K₄TiS₄, N |
| −0.61 | −3.93 | −3.33 | −2.16 | 0.11 | AlN, K₂S, TiN, KN₂, N |

Two conditions are followed in full, each the mean of the corners at one extreme. S-rich, where the crystal touches AlN, K₂S, TiN, K₄TiS₄ and N, has Δμ = −1.14 eV for K, −3.93 eV for Ti, −3.33 eV for Al, −1.09 eV for S and 0.11 eV for N. S-poor, where the crystal touches AlN, K₂S, TiN, KN₂ and N, has Δμ = −0.61 eV for K, −3.93 eV for Ti, −3.33 eV for Al, −2.16 eV for S and 0.11 eV for N.

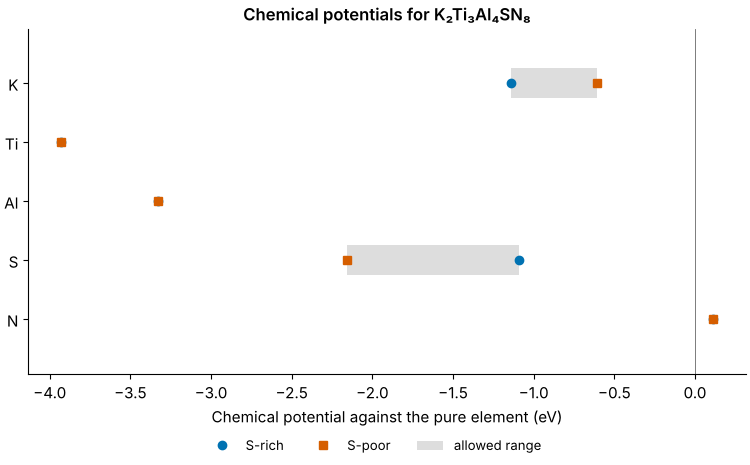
The range over which each element's chemical potential can vary, and its values under the two conditions that are used. The ranges aren't independent, since the potentials must add up to the crystal's own energy.

### Choosing each defect's site

The small cell has 36 distinct sites, and the widest corners of the atoms' Voronoi cells give 4 distinct voids. Its vectors are (3.140, 0.000, 0.000), (−0.006, 5.267, −0.002) and (−1.556, −0.642, 29.942) Å.

| Site | Fractional coordinates | In the small cell | Nearest atom (Å) |
|---|---|---|---|
| K1 | 0.794 0.272 0.561 | 1 |  |
| K2 | 0.427 0.318 0.828 | 1 |  |
| K3 | 0.744 0.765 0.458 | 1 |  |
| K4 | 0.377 0.798 0.728 | 1 |  |
| Ti1 | 0.696 0.091 0.360 | 1 |  |
| Ti2 | 0.638 0.441 0.272 | 1 |  |
| Ti3 | 0.195 0.587 0.359 | 1 |  |
| Ti4 | 0.137 0.942 0.272 | 1 |  |
| Ti5 | 0.475 0.710 0.923 | 1 |  |
| Ti6 | 0.325 0.779 0.624 | 1 |  |
| Al1 | 0.601 0.078 0.177 | 1 |  |
| Al2 | 0.059 0.233 0.093 | 1 |  |
| Al3 | 0.518 0.059 0.010 | 1 |  |
| Al4 | 0.976 0.205 0.926 | 1 |  |
| Al5 | 0.846 0.292 0.666 | 1 |  |
| Al6 | 0.101 0.578 0.177 | 1 |  |
| Al7 | 0.559 0.733 0.093 | 1 |  |
| Al8 | 0.018 0.555 0.010 | 1 |  |
| S1 | 0.884 0.301 0.743 | 1 |  |
| S2 | 0.288 0.771 0.547 | 1 |  |
| N1 | 0.709 0.435 0.387 | 1 |  |
| N2 | 0.173 0.262 0.313 | 1 |  |
| N3 | 0.633 0.091 0.239 | 1 |  |
| N4 | 0.091 0.238 0.156 | 1 |  |
| N5 | 0.549 0.067 0.072 | 1 |  |
| N6 | 0.008 0.218 0.990 | 1 |  |
| N7 | 0.467 0.047 0.907 | 1 |  |
| N8 | 0.836 0.950 0.646 | 1 |  |
| N9 | 0.210 0.930 0.388 | 1 |  |
| N10 | 0.673 0.764 0.313 | 1 |  |
| N11 | 0.132 0.590 0.239 | 1 |  |
| N12 | 0.590 0.738 0.156 | 1 |  |
| N13 | 0.049 0.568 0.073 | 1 |  |
| N14 | 0.508 0.717 0.989 | 1 |  |
| N15 | 0.965 0.535 0.903 | 1 |  |
| N16 | 0.336 0.446 0.646 | 1 |  |
| void 1 | 0.250 0.272 0.472 | 1 | 3.07 |
| void 2 | 0.921 0.823 0.816 | 1 | 3.06 |
| void 3 | 0.588 0.765 0.844 | 1 | 2.44 |
| void 4 | 0.284 0.765 0.844 | 1 | 2.44 |

Every vacancy, interstitial and antisite was first relaxed, shaken and neutral, in the potential PET-MAD, with the far atoms held, and the lowest site of each kind went on to DFT. Cations and anions were put on one another's sites only where their electronegativities are close. The table gives the energy that it returned for each, in eV, with a star where the relaxation hadn't ended. The perfect supercell's was −574.457.

| Defect | Sites | Chosen |
|---|---|---|
| K vacancy | K1 −571.807; K2 −571.716; K3 −571.391; K4 −571.811 | K4 |
| K interstitial | void 1 −575.469; void 2 −574.716; void 3 −574.800; void 4 −574.803 | void 1 |
| K-on-Ti antisite | Ti1 −559.333*; Ti2 −560.564; Ti3 −560.005*; Ti4 −560.466; Ti5 −559.808; Ti6 −561.507 | Ti6 |
| K-on-Al antisite | Al1 −563.381; Al2 −562.748; Al3 −562.912; Al4 −563.829; Al5 −565.199; Al6 −563.362; Al7 −562.650; Al8 −563.068 | Al5 |
| Ti vacancy | Ti1 −556.452*; Ti2 −558.039; Ti3 −556.692*; Ti4 −556.725*; Ti5 −557.569*; Ti6 −559.287 | Ti6 |
| Ti interstitial | void 1 −575.426*; void 2 −578.167; void 3 −578.269; void 4 −578.269 | void 4 |
| Ti-on-K antisite | K1 −578.535; K2 −577.189; K3 −580.715; K4 −578.927 | K3 |
| Ti-on-Al antisite | Al1 −577.842; Al2 −577.529; Al3 −577.335; Al4 −577.419; Al5 −577.976; Al6 −577.837; Al7 −577.529; Al8 −577.352 | Al5 |
| Al vacancy | Al1 −561.021; Al2 −560.654; Al3 −560.618; Al4 −560.851*; Al5 −562.651*; Al6 −561.040; Al7 −560.634; Al8 −560.733 | Al5 |
| Al interstitial | void 1 −578.973; void 2 −576.579; void 3 −576.705; void 4 −576.709 | void 1 |
| Al-on-K antisite | K1 −575.461; K2 −575.127; K3 −576.430; K4 −576.297 | K3 |
| Al-on-Ti antisite | Ti1 −568.943; Ti2 −569.237; Ti3 −568.951; Ti4 −569.227; Ti5 −569.824; Ti6 −570.281 | Ti6 |
| S vacancy | S1 −566.658; S2 −566.212 | S1 |
| S interstitial | void 1 −577.915; void 2 −577.987; void 3 −578.340; void 4 −578.333 | void 3 |
| S-on-N antisite | N1 −570.852; N2 −568.188; N3 −568.578; N4 −567.646; N5 −567.465; N6 −567.056; N7 −568.723; N8 −568.560; N9 −570.251; N10 −568.224; N11 −568.549; N12 −567.617; N13 −567.283; N14 −567.272; N15 −568.428; N16 −568.850 | N1 |
| N vacancy | N1 −563.092; N2 −562.472; N3 −562.135; N4 −560.582; N5 −560.558; N6 −560.638; N7 −561.375; N8 −561.178; N9 −562.822; N10 −562.528; N11 −562.126; N12 −560.569; N13 −560.535; N14 −560.727; N15 −560.997; N16 −561.347 | N1 |
| N interstitial | void 1 −577.830*; void 2 −577.723*; void 3 −580.847; void 4 −580.847 | void 3 |
| N-on-S antisite | S1 −575.401; S2 −575.784 | S2 |

Together these 110 relaxations took 3 min of wall time on 60 CPU cores.

### The defects, one by one

Each energy's error bar adds these in quadrature, in this order: its change with the second sampling of k, and the energy that the optimiser still expected to gain, or that of the last three steps where a large force was left. The sum goes up to the next 0.01 eV, unless it's within 0.003 eV of the one below, and is never under 0.01 eV. In VASP's lines F is the free energy and E0 the energy without smearing, which is the one used, and the count of steps starts again whenever the program did.

#### The K vacancy, on site K4

##### Charge 0

VASP printed this energy after each step of the relaxation, in eV, and then these last iterations.

```
   1 F= -.72490096E+03 E0= -.72487619E+03  d E =-.495454E-01
   1 F= -.72487615E+03 E0= -.72485834E+03  d E =-.724876E+03
   2 F= -.72495087E+03 E0= -.72492733E+03  d E =-.724951E+03
   3 F= -.72498803E+03 E0= -.72496601E+03  d E =-.724988E+03
   4 F= -.72500952E+03 E0= -.72499040E+03  d E =-.725010E+03
   5 F= -.72502257E+03 E0= -.72500379E+03  d E =-.725023E+03
   6 F= -.72502883E+03 E0= -.72500965E+03  d E =-.725029E+03
   7 F= -.72502801E+03 E0= -.72500844E+03  d E =-.725028E+03
   8 F= -.72503560E+03 E0= -.72501583E+03  d E =-.725036E+03
   9 F= -.72503589E+03 E0= -.72501664E+03  d E =-.725036E+03
  10 F= -.72503860E+03 E0= -.72501941E+03  d E =-.725039E+03
  11 F= -.72503183E+03 E0= -.72501248E+03  d E =-.725032E+03
  12 F= -.72503913E+03 E0= -.72501988E+03  d E =-.725039E+03
  13 F= -.72503866E+03 E0= -.72501992E+03  d E =-.725039E+03
  14 F= -.72504129E+03 E0= -.72502244E+03  d E =-.725041E+03
  15 F= -.72503366E+03 E0= -.72501409E+03  d E =-.725034E+03
   1 F= -.72503362E+03 E0= -.72501411E+03  d E =-.390367E-01

       N       E                     dE             d eps       ncg     rms          rms(c)
DAV:   1    -0.725034300356E+03   -0.72503E+03   -0.58853E-03  6320   0.245E-01    0.176E-01
DAV:   2    -0.725034586053E+03   -0.28570E-03   -0.53967E-03  6376   0.317E-01    0.217E-01
DAV:   3    -0.725035413570E+03   -0.82752E-03   -0.23630E-03  5424   0.294E-01    0.303E-01
DAV:   4    -0.725033423439E+03    0.19901E-02   -0.89965E-04  4608   0.176E-01    0.324E-02
DAV:   5    -0.725033626367E+03   -0.20293E-03   -0.41744E-04  3844   0.510E-02    0.207E-02
DAV:   6    -0.725033623531E+03    0.28368E-05   -0.56319E-05  2496   0.227E-02
   1 F= -.72503362E+03 E0= -.72501411E+03  d E =-.390367E-01

  free  energy   TOTEN  =      -725.03362353 eV
  energy  without entropy=     -724.99458685  energy(sigma->0) =     -725.01410519
```

It started from PET-MAD's structure, slightly shaken. In 17 steps F fell by 0.13 eV, E0 ended at −725.0141 eV, and the largest force ended at 0.278 eV/Å. The relaxation and the second sampling of k took 244 min of wall time on 16 CPU cores.

Its atoms are N 1 to 32, Al 33 to 48, S 49 to 52, K 53 to 59 and Ti 60 to 71. These are the relaxed atoms nearest to the defect, and any others that moved far.

| Atom | From the defect (Å) | Offset x, y, z (Å) | Moved (Å) |
|---|---|---|---|
| Ti71 | 2.98 | −0.02 −0.02 −2.98 | 0.15 |
| N24 | 3.06 | 1.58 0.89 −2.46 | 0.03 |
| N32 | 3.06 | 0.00 −1.81 −2.47 | 0.01 |
| N8 | 3.07 | −1.60 0.89 −2.46 | 0.05 |
| S49 | 3.07 | −1.56 −2.60 0.46 | 0.03 |
| S51 | 3.07 | 1.56 −2.61 0.45 | 0.03 |
| K56 | 3.14 | −3.14 0.03 0.11 | 0.11 |
| K58 | 3.35 | 0.01 −1.78 2.84 | 0.83 |
| Al45 | 3.53 | 1.57 −2.59 −1.80 | 0.07 |
| Al37 | 3.53 | −1.57 −2.60 −1.80 | 0.07 |
| K54 | 3.54 | 0.00 2.05 2.88 | 0.64 |
| N16 | 4.26 | 0.00 3.48 −2.46 | 0.02 |
| Ti65 | 4.39 | 3.13 −0.01 −3.08 | 0.05 |
| S52 | 5.39 | 0.00 −0.02 −5.39 | 0.04 |

E_defect − E_perfect = −725.0141 − (−731.9724) = 6.958 eV.

With the second sampling of k the same atoms gave this.

```
   1 F= -.72503429E+03 E0= -.72501544E+03  d E =-.376993E-01
```

There the difference is −725.0154 − (−731.9761) = 6.961 eV, which is the one used, as that mesh is denser. The error bar is √(0.002² + 0.014²), which is rounded to 0.02 eV.

Against the pure elements, E_f = 6.961 + (−5.710) = 1.25 ± 0.02 eV. It becomes 1.25 + (−1.14) = 0.11 eV when S-rich and 1.25 + (−0.61) = 0.64 eV when S-poor.

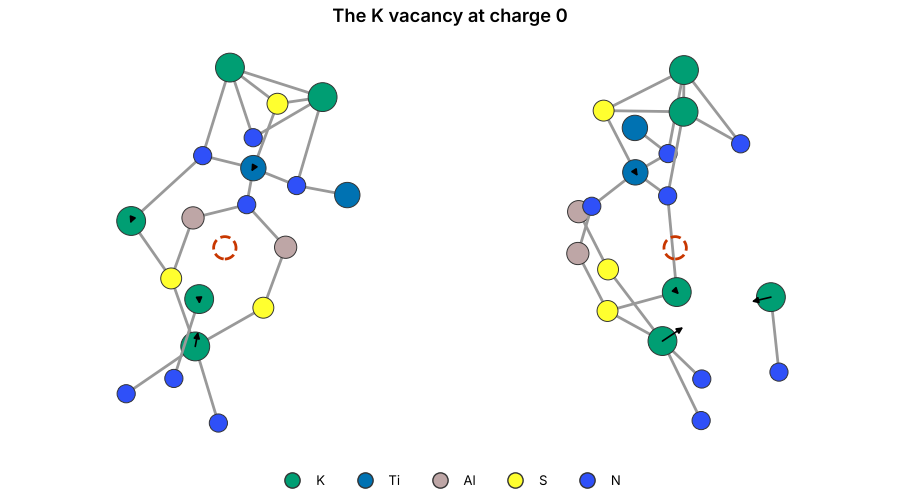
The relaxed atoms within 5.9 Å of the K vacancy at charge 0, in two views. The dashed ring is the site that was emptied. An arrow starts at an atom's new place and shows the move that brought it there, at true scale, where that is over 0.1 Å.

#### The K interstitial, from void 1

##### Charge 0

VASP printed this energy after each step of the relaxation, in eV, and then these last iterations.

```
   1 F= -.73725061E+03 E0= -.73722848E+03  d E =-.442629E-01
   1 F= -.73705495E+03 E0= -.73703399E+03  d E =-.737055E+03
   2 F= -.73734263E+03 E0= -.73732227E+03  d E =-.737343E+03
   3 F= -.73731730E+03 E0= -.73729672E+03  d E =-.737317E+03
   4 F= -.73735966E+03 E0= -.73733961E+03  d E =-.737360E+03
   5 F= -.73735477E+03 E0= -.73733505E+03  d E =-.737355E+03
   6 F= -.73736270E+03 E0= -.73734290E+03  d E =-.737363E+03
   7 F= -.73736009E+03 E0= -.73734047E+03  d E =-.737360E+03
   8 F= -.73736421E+03 E0= -.73734472E+03  d E =-.737364E+03
   9 F= -.73736292E+03 E0= -.73734357E+03  d E =-.737363E+03
  10 F= -.73736471E+03 E0= -.73734553E+03  d E =-.737365E+03
  11 F= -.73732690E+03 E0= -.73730765E+03  d E =-.737327E+03
  12 F= -.73736297E+03 E0= -.73734365E+03  d E =-.737363E+03
   1 F= -.73736034E+03 E0= -.73734109E+03  d E =-.385054E-01

       N       E                     dE             d eps       ncg     rms          rms(c)
...
DAV:  10    -0.737366783625E+03    0.10673E-02   -0.73710E-03  5768   0.200E-01    0.476E-01
DAV:  11    -0.737364913400E+03    0.18702E-02   -0.27114E-03  6048   0.116E-01    0.356E-01
DAV:  12    -0.737360874721E+03    0.40387E-02   -0.12839E-02  6192   0.504E-01    0.182E-01
DAV:  13    -0.737360882784E+03   -0.80627E-05   -0.74307E-03  6112   0.302E-01    0.234E-01
DAV:  14    -0.737360364959E+03    0.51783E-03   -0.58552E-03  5864   0.175E-01    0.128E-01
DAV:  15    -0.737360339814E+03    0.25145E-04   -0.40961E-04  4460   0.579E-02
   1 F= -.73736034E+03 E0= -.73734109E+03  d E =-.385054E-01

  free  energy   TOTEN  =      -737.36033981 eV
  energy  without entropy=     -737.32183441  energy(sigma->0) =     -737.34108711
```

It started from PET-MAD's structure, slightly shaken. In 14 steps F fell by 0.11 eV, E0 ended at −737.3411 eV, and the largest force ended at 0.147 eV/Å. The relaxation and the second sampling of k took 82 min of wall time on 16 CPU cores.

Its atoms are N 1 to 32, Al 33 to 48, S 49 to 52, K 53 to 61 and Ti 62 to 73. These are the relaxed atoms nearest to the defect, and any others that moved far.

| Atom | From the defect (Å) | Offset x, y, z (Å) | Moved (Å) |
|---|---|---|---|
| K61 (the defect's) | 0.00 | 0.00 0.00 0.00 |  |
| N9 | 2.67 | −0.01 −1.75 −2.01 | 0.07 |
| N17 | 2.70 | 1.54 0.88 −2.04 | 0.07 |
| N1 | 2.71 | −1.57 0.88 −2.03 | 0.06 |
| K59 | 3.05 | 1.55 2.63 0.01 | 0.07 |
| K55 | 3.06 | −1.55 2.63 0.01 | 0.06 |
| Ti68 | 3.45 | 1.57 −0.91 −2.94 | 0.05 |
| Ti70 | 3.45 | −0.02 1.72 −2.99 | 0.07 |
| Ti62 | 3.46 | −1.60 −0.91 −2.94 | 0.06 |
| K53 | 3.58 | −1.64 −0.07 3.18 | 0.12 |
| K57 | 3.59 | 1.67 −0.08 3.18 | 0.13 |
| S52 | 3.62 | 0.02 2.42 2.69 | 0.14 |
| S50 | 3.64 | 0.01 −2.55 2.60 | 0.19 |
| N25 | 4.06 | −0.02 3.51 −2.05 | 0.04 |

E_defect − E_perfect = −737.3411 − (−731.9724) = −5.369 eV.

With the second sampling of k the same atoms gave this.

```
   1 F= -.73735044E+03 E0= -.73732540E+03  d E =-.500790E-01
```

There the difference is −737.3254 − (−731.9761) = −5.349 eV, which is the one used, as that mesh is denser. The error bar is √(0.019² + 0.008²), which is rounded to 0.02 eV.

Against the pure elements, E_f = −5.349 − (−5.710) = 0.36 ± 0.02 eV. It becomes 0.36 − (−1.14) = 1.50 eV when S-rich and 0.36 − (−0.61) = 0.97 eV when S-poor.

#### The K-on-Ti antisite, on site Ti6

##### Charge 0

VASP printed this energy after each step of the relaxation, in eV, and then these last iterations.

```
   1 F= -.71799754E+03 E0= -.71797323E+03  d E =-.486190E-01
   1 F= -.71780969E+03 E0= -.71778576E+03  d E =-.717810E+03
   2 F= -.71814996E+03 E0= -.71812831E+03  d E =-.718150E+03
   3 F= -.71809299E+03 E0= -.71807405E+03  d E =-.718093E+03
   4 F= -.71817233E+03 E0= -.71815089E+03  d E =-.718172E+03
   5 F= -.71818127E+03 E0= -.71816174E+03  d E =-.718181E+03
   6 F= -.71819280E+03 E0= -.71817254E+03  d E =-.718193E+03
   7 F= -.71819575E+03 E0= -.71817485E+03  d E =-.718196E+03
   8 F= -.71819895E+03 E0= -.71818069E+03  d E =-.718199E+03
   9 F= -.71817103E+03 E0= -.71815302E+03  d E =-.718171E+03
  10 F= -.71819894E+03 E0= -.71817953E+03  d E =-.718199E+03
  11 F= -.71819889E+03 E0= -.71817910E+03  d E =-.718199E+03
  12 F= -.71820038E+03 E0= -.71818062E+03  d E =-.718200E+03
  13 F= -.71820160E+03 E0= -.71818204E+03  d E =-.718202E+03
  14 F= -.71820183E+03 E0= -.71818202E+03  d E =-.718202E+03
  15 F= -.71819562E+03 E0= -.71817632E+03  d E =-.718196E+03
   1 F= -.71819558E+03 E0= -.71817609E+03  d E =-.389702E-01

       N       E                     dE             d eps       ncg     rms          rms(c)
DAV:   1    -0.718196218322E+03   -0.71820E+03   -0.45106E-03  6440   0.254E-01    0.118E-01
DAV:   2    -0.718197265044E+03   -0.10467E-02   -0.44728E-03  6416   0.339E-01    0.232E-01
DAV:   3    -0.718195900148E+03    0.13649E-02   -0.24129E-03  5336   0.227E-01    0.118E-01
DAV:   4    -0.718195574055E+03    0.32609E-03   -0.86137E-04  4512   0.950E-02    0.296E-02
DAV:   5    -0.718195575883E+03   -0.18284E-05   -0.31518E-04  3568   0.509E-02
   1 F= -.71819558E+03 E0= -.71817609E+03  d E =-.389702E-01

  free  energy   TOTEN  =      -718.19557588 eV
  energy  without entropy=     -718.15660567  energy(sigma->0) =     -718.17609078
```

It started from PET-MAD's structure, slightly shaken. In 17 steps F fell by 0.20 eV, E0 ended at −718.1761 eV, and the largest force ended at 0.197 eV/Å. The relaxation and the second sampling of k took 137 min of wall time on 16 CPU cores.

Its atoms are N 1 to 32, Al 33 to 48, S 49 to 52, K 53 to 61 and Ti 62 to 72. These are the relaxed atoms nearest to the defect, and any others that moved far.

| Atom | From the defect (Å) | Offset x, y, z (Å) | Moved (Å) |
|---|---|---|---|
| K61 (the defect's) | 0.00 | 0.00 0.00 0.00 | 0.59 |
| N8 | 2.52 | −1.97 0.81 1.34 | 0.74 |
| N32 | 2.54 | −0.61 −2.34 0.79 | 0.94 |
| N24 | 2.57 | 1.61 1.69 1.08 | 0.74 |
| S52 | 2.75 | −0.50 0.39 −2.68 | 0.47 |
| Ti67 | 2.87 | 2.82 0.40 0.38 | 0.33 |
| N16 | 2.98 | 2.43 −1.45 0.91 | 0.31 |
| K57 | 3.20 | 1.15 −2.27 −1.94 | 0.12 |
| Al45 | 3.23 | 1.11 −2.61 1.55 | 0.43 |
| K60 | 3.32 | −0.24 0.51 3.27 | 0.25 |
| Al37 | 3.36 | −2.21 −1.92 1.65 | 0.48 |
| S50 | 3.44 | 2.73 0.39 −2.06 | 0.17 |
| K53 | 3.49 | −2.05 −2.31 −1.63 | 0.20 |
| K56 | 4.53 | 2.68 0.56 3.61 | 0.43 |
| S49 | 4.78 | −1.99 −1.96 3.88 | 0.37 |

These pairs are much closer than any of their kind in the perfect crystal: N–N at 1.57 Å.

E_defect − E_perfect = −718.1761 − (−731.9724) = 13.796 eV.

With the second sampling of k the same atoms gave this.

```
   1 F= -.71819459E+03 E0= -.71817636E+03  d E =-.364502E-01
```

There the difference is −718.1764 − (−731.9761) = 13.800 eV, which is the one used, as that mesh is denser. The error bar is √(0.003² + 0.012²), which is rounded to 0.01 eV.

Against the pure elements, E_f = 13.800 − (−5.710) + (−12.696) = 6.81 ± 0.01 eV. It becomes 6.81 − (−1.14) + (−3.93) = 4.02 eV when S-rich and 6.81 − (−0.61) + (−3.93) = 3.49 eV when S-poor.

#### The K-on-Al antisite, on site Al5

##### Charge 0

VASP printed this energy after each step of the relaxation, in eV, and then these last iterations.

```
   1 F= -.72446341E+03 E0= -.72441833E+03  d E =-.901689E-01
   1 F= -.72440353E+03 E0= -.72436238E+03  d E =-.724404E+03
   2 F= -.72471314E+03 E0= -.72466968E+03  d E =-.724713E+03
   3 F= -.72452792E+03 E0= -.72449343E+03  d E =-.724528E+03
   4 F= -.72478915E+03 E0= -.72474943E+03  d E =-.724789E+03
   5 F= -.72483021E+03 E0= -.72478654E+03  d E =-.724830E+03
   6 F= -.72486005E+03 E0= -.72482354E+03  d E =-.724860E+03
   1 F= -.72490174E+03 E0= -.72486564E+03  d E =-.722118E-01
   1 F= -.72501488E+03 E0= -.72497621E+03  d E =-.773519E-01
   1 F= -.72512766E+03 E0= -.72508804E+03  d E =-.792376E-01
   1 F= -.72524966E+03 E0= -.72521497E+03  d E =-.693758E-01
   1 F= -.72538953E+03 E0= -.72535664E+03  d E =-.657875E-01
   1 F= -.72551207E+03 E0= -.72547929E+03  d E =-.655520E-01
   1 F= -.72562916E+03 E0= -.72559625E+03  d E =-.658131E-01
   1 F= -.72576531E+03 E0= -.72573049E+03  d E =-.696391E-01
   1 F= -.72580858E+03 E0= -.72576908E+03  d E =-.789941E-01
   1 F= -.72584120E+03 E0= -.72579841E+03  d E =-.855819E-01
   1 F= -.72580671E+03 E0= -.72576324E+03  d E =-.869520E-01
   1 F= -.72571340E+03 E0= -.72566978E+03  d E =-.725713E+03
   2 F= -.72600800E+03 E0= -.72596003E+03  d E =-.726008E+03
   3 F= -.72603371E+03 E0= -.72598969E+03  d E =-.726034E+03
   4 F= -.72599918E+03 E0= -.72595451E+03  d E =-.725999E+03
   5 F= -.72605569E+03 E0= -.72601029E+03  d E =-.726056E+03
   6 F= -.72604769E+03 E0= -.72600171E+03  d E =-.726048E+03
   7 F= -.72605489E+03 E0= -.72601004E+03  d E =-.726055E+03
   8 F= -.72605412E+03 E0= -.72600904E+03  d E =-.726054E+03
   9 F= -.72606448E+03 E0= -.72601905E+03  d E =-.726064E+03
  10 F= -.72607066E+03 E0= -.72602451E+03  d E =-.726071E+03
  11 F= -.72607806E+03 E0= -.72603138E+03  d E =-.726078E+03
  12 F= -.72608110E+03 E0= -.72603498E+03  d E =-.726081E+03
  13 F= -.72608394E+03 E0= -.72603848E+03  d E =-.726084E+03
  14 F= -.72608419E+03 E0= -.72603862E+03  d E =-.726084E+03
  15 F= -.72608602E+03 E0= -.72604014E+03  d E =-.726086E+03
  16 F= -.72608735E+03 E0= -.72604156E+03  d E =-.726087E+03
  17 F= -.72608804E+03 E0= -.72604278E+03  d E =-.726088E+03
  18 F= -.72608939E+03 E0= -.72604410E+03  d E =-.726089E+03
   1 F= -.72609062E+03 E0= -.72604472E+03  d E =-.918160E-01

       N       E                     dE             d eps       ncg     rms          rms(c)
...
DAV:   8    -0.726096786687E+03    0.13147E-01   -0.56893E-02  4836   0.387E-01    0.962E-01
DAV:   9    -0.726088957506E+03    0.78292E-02   -0.43105E-02  5512   0.301E-01    0.374E-01
DAV:  10    -0.726092005724E+03   -0.30482E-02   -0.24593E-02  5108   0.210E-01    0.530E-01
DAV:  11    -0.726091286205E+03    0.71952E-03   -0.15078E-02  4792   0.178E-01    0.316E-01
DAV:  12    -0.726090633761E+03    0.65244E-03   -0.42067E-03  4366   0.106E-01    0.256E-01
DAV:  13    -0.726090624267E+03    0.94939E-05   -0.39333E-04  4072   0.473E-02
   1 F= -.72609062E+03 E0= -.72604472E+03  d E =-.918160E-01

  free  energy   TOTEN  =      -726.09062427 eV
  energy  without entropy=     -725.99880830  energy(sigma->0) =     -726.04471628
```

It started from PET-MAD's structure, slightly shaken. In 37 steps F fell by 1.63 eV, E0 ended at −726.0447 eV, and the largest force ended at 0.109 eV/Å. The last 20 of those steps, a run of their own, and the second sampling of k took 184 min of wall time on 16 CPU cores.

Its atoms are N 1 to 32, Al 33 to 47, S 48 to 51, K 52 to 60 and Ti 61 to 72. These are the relaxed atoms nearest to the defect, and any others that moved far.

| Atom | From the defect (Å) | Offset x, y, z (Å) | Moved (Å) |
|---|---|---|---|
| K56 (the defect's) | 0.00 | 0.00 0.00 0.00 | 0.98 |
| N8 | 2.59 | 0.00 −2.08 −1.55 | 0.57 |
| N32 | 2.69 | −1.74 0.64 −1.94 | 0.61 |
| N16 | 2.69 | 1.75 0.64 −1.94 | 0.61 |
| K55 | 3.14 | 1.55 2.58 0.92 | 0.32 |
| K60 | 3.15 | −1.56 2.58 0.92 | 0.32 |
| S48 | 3.34 | 3.14 −0.05 1.13 | 0.38 |
| Al37 | 3.35 | −3.14 −0.25 −1.13 | 0.56 |
| N24 | 3.50 | −0.01 3.17 −1.48 | 0.59 |
| Ti66 | 3.69 | 1.60 2.43 −2.27 | 0.44 |
| Ti72 | 3.69 | −1.61 2.43 −2.27 | 0.44 |
| S50 | 3.80 | 0.00 −1.97 3.25 | 2.93 |
| K57 | 3.87 | 0.00 −0.13 −3.87 | 0.44 |
| K53 | 4.31 | 1.64 0.46 3.96 | 0.18 |
| K52 | 5.37 | −3.14 −0.03 −4.35 | 0.35 |
| S49 | 5.58 | 1.55 2.58 −4.70 | 0.34 |
| S51 | 5.58 | −1.55 2.58 −4.70 | 0.35 |

E_defect − E_perfect = −726.0447 − (−731.9724) = 5.928 eV.

With the second sampling of k the same atoms gave this.

```
   1 F= -.72617022E+03 E0= -.72612937E+03  d E =-.817005E-01
```

There the difference is −726.1294 − (−731.9761) = 5.847 eV, which is the one used, as that mesh is denser. The error bar is √(0.081² + 0.003²), which is rounded to 0.08 eV.

Against the pure elements, E_f = 5.847 − (−5.710) + (−6.668) = 4.89 ± 0.08 eV. It becomes 4.89 − (−1.14) + (−3.33) = 2.70 eV when S-rich and 4.89 − (−0.61) + (−3.33) = 2.17 eV when S-poor.

#### The Ti vacancy, on site Ti6

##### Charge 0

VASP printed this energy after each step of the relaxation, in eV, and then these last iterations.

```
   1 F= -.71138810E+03 E0= -.71135002E+03  d E =-.761596E-01
   1 F= -.71141188E+03 E0= -.71137749E+03  d E =-.711412E+03
   2 F= -.71149551E+03 E0= -.71146238E+03  d E =-.711496E+03
   3 F= -.71151876E+03 E0= -.71148718E+03  d E =-.711519E+03
   4 F= -.71154831E+03 E0= -.71151735E+03  d E =-.711548E+03
   5 F= -.71155324E+03 E0= -.71152685E+03  d E =-.711553E+03
   6 F= -.71157074E+03 E0= -.71154480E+03  d E =-.711571E+03
   7 F= -.71156898E+03 E0= -.71154328E+03  d E =-.711569E+03
   8 F= -.71157589E+03 E0= -.71155093E+03  d E =-.711576E+03
   9 F= -.71157437E+03 E0= -.71155002E+03  d E =-.711574E+03
  10 F= -.71157711E+03 E0= -.71155278E+03  d E =-.711577E+03
  11 F= -.71157480E+03 E0= -.71154997E+03  d E =-.711575E+03
  12 F= -.71157818E+03 E0= -.71155399E+03  d E =-.711578E+03
  13 F= -.71156798E+03 E0= -.71154399E+03  d E =-.711568E+03
  14 F= -.71157814E+03 E0= -.71155456E+03  d E =-.711578E+03
  15 F= -.71157470E+03 E0= -.71155081E+03  d E =-.711575E+03
   1 F= -.71157468E+03 E0= -.71155075E+03  d E =-.478428E-01

       N       E                     dE             d eps       ncg     rms          rms(c)
...
DAV:   2    -0.711701280310E+03   -0.12179E+00   -0.79542E-01  6512   0.132E+00    0.253E+00
DAV:   3    -0.711568611694E+03    0.13267E+00   -0.31596E-01  5704   0.965E-01    0.713E-01
DAV:   4    -0.711573575814E+03   -0.49641E-02   -0.24274E-02  5472   0.254E-01    0.213E-01
DAV:   5    -0.711574454127E+03   -0.87831E-03   -0.48712E-03  5208   0.112E-01    0.545E-02
DAV:   6    -0.711574685707E+03   -0.23158E-03   -0.45532E-04  3680   0.474E-02    0.419E-02
DAV:   7    -0.711574675387E+03    0.10320E-04   -0.53359E-05  2720   0.259E-02
   1 F= -.71157468E+03 E0= -.71155075E+03  d E =-.478428E-01

  free  energy   TOTEN  =      -711.57467539 eV
  energy  without entropy=     -711.52683255  energy(sigma->0) =     -711.55075397
```

It started from PET-MAD's structure, slightly shaken. In 17 steps F fell by 0.19 eV, E0 ended at −711.5507 eV, and the largest force ended at 0.143 eV/Å. The relaxation and the second sampling of k took 262 min of wall time on 16 CPU cores.

Its atoms are N 1 to 32, Al 33 to 48, S 49 to 52, K 53 to 60 and Ti 61 to 71. These are the relaxed atoms nearest to the defect, and any others that moved far.

| Atom | From the defect (Å) | Offset x, y, z (Å) | Moved (Å) |
|---|---|---|---|
| N24 | 2.06 | 1.69 0.17 1.15 | 0.89 |
| S52 | 2.42 | 0.19 0.07 −2.41 | 0.23 |
| N8 | 2.60 | −1.97 1.45 0.86 | 0.71 |
| K60 | 2.63 | −0.48 0.01 2.59 | 0.74 |
| N32 | 2.86 | 0.21 −2.77 0.69 | 1.03 |
| Al45 | 2.93 | 1.75 −1.89 1.40 | 0.72 |
| Al37 | 2.94 | 1.58 2.09 1.32 | 0.60 |
| Ti66 | 3.02 | −3.01 −0.04 0.17 | 0.21 |
| K53 | 3.38 | −1.40 −2.47 −1.83 | 0.23 |
| N16 | 3.41 | −2.76 −1.88 0.67 | 0.40 |
| K57 | 3.43 | −1.39 2.62 −1.71 | 0.27 |
| S50 | 3.83 | −3.10 0.10 −2.24 | 0.10 |
| S51 | 4.56 | 1.48 −2.31 3.65 | 0.30 |
| S49 | 4.66 | 1.43 2.57 3.61 | 0.19 |
| K56 | 4.81 | 3.10 0.17 3.67 | 0.55 |
| K58 | 6.46 | −0.10 −2.12 6.10 | 0.44 |
| K54 | 6.56 | −0.11 2.36 6.12 | 0.38 |

These pairs are much closer than any of their kind in the perfect crystal: N–N at 1.43 Å.

E_defect − E_perfect = −711.5507 − (−731.9724) = 20.422 eV.

With the second sampling of k the same atoms gave this.

```
   1 F= -.71161871E+03 E0= -.71159055E+03  d E =-.563128E-01
```

There the difference is −711.5906 − (−731.9761) = 20.386 eV, which is the one used, as that mesh is denser. The error bar is √(0.036² + 0.009²), which is rounded to 0.04 eV.

Against the pure elements, E_f = 20.386 + (−12.696) = 7.69 ± 0.04 eV. It becomes 7.69 + (−3.93) = 3.76 eV when S-rich and 7.69 + (−3.93) = 3.76 eV when S-poor.

#### The Ti interstitial, from void 4

##### Charge 0

VASP printed this energy after each step of the relaxation, in eV, and then these last iterations.

```
   1 F= -.74139196E+03 E0= -.74135640E+03  d E =-.711073E-01
   1 F= -.74133697E+03 E0= -.74130283E+03  d E =-.682702E-01
   1 F= -.74164583E+03 E0= -.74161107E+03  d E =-.695192E-01
   1 F= -.74164250E+03 E0= -.74160803E+03  d E =-.689440E-01
   1 F= -.74167825E+03 E0= -.74164324E+03  d E =-.700082E-01
   1 F= -.74167661E+03 E0= -.74164139E+03  d E =-.704358E-01
   1 F= -.74168798E+03 E0= -.74165313E+03  d E =-.697003E-01

       N       E                     dE             d eps       ncg     rms          rms(c)
...
DAV:  10    -0.741690552774E+03    0.13862E-02   -0.27602E-02  6384   0.544E-01    0.461E-01
DAV:  11    -0.741688278648E+03    0.22741E-02   -0.17428E-02  6408   0.349E-01    0.304E-01
DAV:  12    -0.741688190355E+03    0.88292E-04   -0.63395E-03  6120   0.241E-01    0.200E-01
DAV:  13    -0.741688232071E+03   -0.41716E-04   -0.35494E-03  6392   0.171E-01    0.150E-01
DAV:  14    -0.741688044879E+03    0.18719E-03   -0.13335E-03  5160   0.115E-01    0.804E-02
DAV:  15    -0.741687984438E+03    0.60441E-04   -0.25019E-04  3512   0.626E-02
   1 F= -.74168798E+03 E0= -.74165313E+03  d E =-.697003E-01

  free  energy   TOTEN  =      -741.68798444 eV
  energy  without entropy=     -741.61828411  energy(sigma->0) =     -741.65313427
```

It started from PET-MAD's structure, slightly shaken. In 7 steps F fell by 0.30 eV, E0 ended at −741.6531 eV, and the largest force ended at 0.051 eV/Å. The relaxation and the second sampling of k took 438 min of wall time on 16 CPU cores.

Its atoms are N 1 to 32, Al 33 to 48, S 49 to 52, K 53 to 60 and Ti 61 to 73. These are the relaxed atoms nearest to the defect, and any others that moved far.

| Atom | From the defect (Å) | Offset x, y, z (Å) | Moved (Å) |
|---|---|---|---|
| Ti73 (the defect's) | 0.00 | 0.00 0.00 0.00 |  |
| N7 | 2.01 | 1.50 0.89 0.99 | 0.17 |
| N23 | 2.01 | −1.50 0.89 0.99 | 0.17 |
| N15 | 2.06 | 0.00 −1.83 0.95 | 0.09 |
| Al44 | 2.52 | 0.00 1.77 1.80 | 0.09 |
| Ti65 | 2.56 | −1.62 −0.97 1.73 | 0.16 |
| Ti71 | 2.56 | 1.62 −0.97 1.73 | 0.16 |
| K54 | 3.32 | 1.54 2.60 −1.37 | 0.25 |
| K58 | 3.32 | −1.57 2.58 −1.37 | 0.23 |
| N31 | 3.59 | −0.01 3.44 1.04 | 0.05 |
| Al36 | 3.89 | 3.14 1.66 1.60 | 0.14 |
| N6 | 4.04 | 0.00 1.72 3.66 | 0.06 |
| N14 | 4.13 | −1.57 −0.93 3.71 | 0.12 |
| N30 | 4.13 | 1.57 −0.93 3.71 | 0.12 |

These pairs are much closer than any of their kind in the perfect crystal: Al–Ti at 2.52 Å, Ti–Ti at 2.56 Å and Ti–Ti at 2.56 Å.

E_defect − E_perfect = −741.6531 − (−731.9724) = −9.681 eV.

With the second sampling of k the same atoms gave this.

```
   1 F= -.74165500E+03 E0= -.74162361E+03  d E =-.627754E-01
```

There the difference is −741.6236 − (−731.9761) = −9.648 eV, which is the one used, as that mesh is denser. The error bar is √(0.033² + 0.003²), which is rounded to 0.04 eV.

Against the pure elements, E_f = −9.648 − (−12.696) = 3.05 ± 0.04 eV. It becomes 3.05 − (−3.93) = 6.98 eV when S-rich and 3.05 − (−3.93) = 6.98 eV when S-poor.

#### The Ti-on-K antisite, on site K3

##### Charge 0

VASP printed this energy after each step of the relaxation, in eV, and then these last iterations.

```
   1 F= -.73907329E+03 E0= -.73904393E+03  d E =-.587124E-01
   1 F= -.73903323E+03 E0= -.73900465E+03  d E =-.739033E+03
   2 F= -.73919032E+03 E0= -.73916105E+03  d E =-.739190E+03
   3 F= -.73921110E+03 E0= -.73918445E+03  d E =-.739211E+03
   4 F= -.73925802E+03 E0= -.73923072E+03  d E =-.739258E+03
   5 F= -.73926302E+03 E0= -.73923715E+03  d E =-.739263E+03
   6 F= -.73928975E+03 E0= -.73926488E+03  d E =-.739290E+03
   7 F= -.73930732E+03 E0= -.73928472E+03  d E =-.739307E+03
   8 F= -.73934351E+03 E0= -.73932088E+03  d E =-.739344E+03
   9 F= -.73941784E+03 E0= -.73939521E+03  d E =-.739418E+03
  10 F= -.73947891E+03 E0= -.73945798E+03  d E =-.739479E+03
  11 F= -.73954701E+03 E0= -.73952926E+03  d E =-.739547E+03
  12 F= -.73977537E+03 E0= -.73975729E+03  d E =-.739775E+03
  13 F= -.74002186E+03 E0= -.74000205E+03  d E =-.740022E+03
  14 F= -.74022391E+03 E0= -.74020142E+03  d E =-.740224E+03
  15 F= -.74039766E+03 E0= -.74037435E+03  d E =-.740398E+03
  16 F= -.74045701E+03 E0= -.74043313E+03  d E =-.740457E+03
  17 F= -.74048920E+03 E0= -.74047331E+03  d E =-.740489E+03
  18 F= -.74065526E+03 E0= -.74064367E+03  d E =-.740655E+03
  19 F= -.74071652E+03 E0= -.74069877E+03  d E =-.740717E+03
  20 F= -.74077328E+03 E0= -.74075828E+03  d E =-.740773E+03
  21 F= -.74077864E+03 E0= -.74076614E+03  d E =-.740779E+03
  22 F= -.74080928E+03 E0= -.74079558E+03  d E =-.740809E+03
  23 F= -.74081210E+03 E0= -.74079694E+03  d E =-.740812E+03
  24 F= -.74082861E+03 E0= -.74081467E+03  d E =-.740829E+03
  25 F= -.74083274E+03 E0= -.74081953E+03  d E =-.740833E+03
  26 F= -.74084076E+03 E0= -.74082707E+03  d E =-.740841E+03
  27 F= -.74084465E+03 E0= -.74083043E+03  d E =-.740845E+03
  28 F= -.74085177E+03 E0= -.74083803E+03  d E =-.740852E+03
  29 F= -.74085646E+03 E0= -.74084252E+03  d E =-.740856E+03
  30 F= -.74086036E+03 E0= -.74084684E+03  d E =-.740860E+03
  31 F= -.74086484E+03 E0= -.74085098E+03  d E =-.740865E+03
  32 F= -.74086649E+03 E0= -.74085243E+03  d E =-.740866E+03
  33 F= -.74086879E+03 E0= -.74085480E+03  d E =-.740869E+03
  34 F= -.74086880E+03 E0= -.74085475E+03  d E =-.740869E+03
   1 F= -.74087038E+03 E0= -.74085543E+03  d E =-.298965E-01

       N       E                     dE             d eps       ncg     rms          rms(c)
...
DAV:   8    -0.740876214190E+03    0.82113E-02   -0.28631E-02  6408   0.482E-01    0.411E-01
DAV:   9    -0.740872409089E+03    0.38051E-02   -0.91184E-03  6514   0.318E-01    0.262E-01
DAV:  10    -0.740870891022E+03    0.15181E-02   -0.40866E-03  6264   0.245E-01    0.170E-01
DAV:  11    -0.740870371375E+03    0.51965E-03   -0.29306E-03  5984   0.185E-01    0.100E-01
DAV:  12    -0.740870395483E+03   -0.24108E-04   -0.19970E-03  5832   0.118E-01    0.739E-02
DAV:  13    -0.740870379473E+03    0.16010E-04   -0.37990E-04  4384   0.633E-02
   1 F= -.74087038E+03 E0= -.74085543E+03  d E =-.298965E-01

  free  energy   TOTEN  =      -740.87037947 eV
  energy  without entropy=     -740.84048302  energy(sigma->0) =     -740.85543125
```

It started from PET-MAD's structure, slightly shaken. In 36 steps F fell by 1.80 eV, E0 ended at −740.8554 eV, and the largest force ended at 0.083 eV/Å. The relaxation and the second sampling of k took 118 min of wall time on 16 CPU cores.

Its atoms are N 1 to 32, Al 33 to 48, S 49 to 52, K 53 to 59 and Ti 60 to 72. These are the relaxed atoms nearest to the defect, and any others that moved far.

| Atom | From the defect (Å) | Offset x, y, z (Å) | Moved (Å) |
|---|---|---|---|
| Ti66 (the defect's) | 0.00 | 0.00 0.00 0.00 | 1.03 |
| N17 | 1.91 | 0.00 −1.64 −0.98 | 0.19 |
| N9 | 1.92 | 1.45 0.83 −0.95 | 0.27 |
| N25 | 1.92 | −1.45 0.83 −0.96 | 0.17 |
| S52 | 2.34 | 0.00 −0.05 2.34 | 2.00 |
| Ti60 | 2.75 | 0.00 1.83 −2.06 | 0.18 |
| Ti69 | 2.79 | −1.65 −0.91 −2.06 | 0.20 |
| Ti62 | 2.79 | 1.65 −0.91 −2.06 | 0.09 |
| K55 | 3.31 | −3.14 −0.06 1.05 | 0.10 |
| N26 | 3.35 | 0.00 0.04 −3.35 | 0.10 |
| N1 | 3.72 | −0.01 3.54 −1.14 | 0.10 |
| Ti67 | 4.00 | 0.01 −3.48 −1.99 | 0.12 |
| K53 | 4.25 | 1.51 2.61 3.00 | 1.79 |
| N18 | 4.48 | −1.54 −2.62 −3.29 | 0.09 |
| K57 | 4.89 | 1.55 −2.52 3.89 | 1.49 |
| S50 | 5.19 | −3.12 0.07 4.15 | 1.59 |
| N24 | 6.32 | 0.02 1.15 6.22 | 0.51 |
| N8 | 7.72 | −3.09 1.04 7.00 | 0.41 |
| Al45 | 7.78 | 0.05 −2.37 7.41 | 0.31 |
| S51 | 9.97 | 0.03 −2.32 9.70 | 0.35 |

E_defect − E_perfect = −740.8554 − (−731.9724) = −8.883 eV.

With the second sampling of k the same atoms gave this.

```
   1 F= -.74089572E+03 E0= -.74087533E+03  d E =-.407794E-01
```

There the difference is −740.8753 − (−731.9761) = −8.899 eV, which is the one used, as that mesh is denser. The error bar is √(0.016² + 0.004²), which is rounded to 0.02 eV.

Against the pure elements, E_f = −8.899 + (−5.710) − (−12.696) = −1.91 ± 0.02 eV. It becomes −1.91 + (−1.14) − (−3.93) = 0.88 eV when S-rich and −1.91 + (−0.61) − (−3.93) = 1.41 eV when S-poor.

#### The Ti-on-Al antisite, on site Al5

##### Charge 0

VASP printed this energy after each step of the relaxation, in eV, and then these last iterations.

```
   1 F= -.73783998E+03 E0= -.73780808E+03  d E =-.638013E-01
   1 F= -.73762881E+03 E0= -.73759855E+03  d E =-.737629E+03
   2 F= -.73792899E+03 E0= -.73789816E+03  d E =-.737929E+03
   3 F= -.73791621E+03 E0= -.73788574E+03  d E =-.737916E+03
   4 F= -.73793510E+03 E0= -.73790482E+03  d E =-.737935E+03
   5 F= -.73793031E+03 E0= -.73789980E+03  d E =-.737930E+03
   6 F= -.73793761E+03 E0= -.73790705E+03  d E =-.737938E+03
   7 F= -.73793652E+03 E0= -.73790612E+03  d E =-.737937E+03
   8 F= -.73793736E+03 E0= -.73790729E+03  d E =-.737937E+03
   9 F= -.73793074E+03 E0= -.73790051E+03  d E =-.737931E+03
  10 F= -.73793836E+03 E0= -.73790819E+03  d E =-.737938E+03
  11 F= -.73792959E+03 E0= -.73789954E+03  d E =-.737930E+03
  12 F= -.73793801E+03 E0= -.73790790E+03  d E =-.737938E+03
   1 F= -.73793792E+03 E0= -.73790789E+03  d E =-.600446E-01

       N       E                     dE             d eps       ncg     rms          rms(c)
DAV:   1    -0.737939815357E+03   -0.73794E+03   -0.46003E-03  6392   0.302E-01    0.242E-01
DAV:   2    -0.738015551912E+03   -0.75737E-01   -0.21599E-01  7088   0.134E+00    0.169E+00
DAV:   3    -0.737938258164E+03    0.77294E-01   -0.10613E-01  6776   0.959E-01    0.239E-01
DAV:   4    -0.737937970987E+03    0.28718E-03   -0.45628E-03  6232   0.289E-01    0.890E-02
DAV:   5    -0.737937915279E+03    0.55708E-04   -0.13570E-03  5568   0.847E-02
   1 F= -.73793792E+03 E0= -.73790789E+03  d E =-.600446E-01

  free  energy   TOTEN  =      -737.93791528 eV
  energy  without entropy=     -737.87787069  energy(sigma->0) =     -737.90789298
```

It started from PET-MAD's structure, slightly shaken. In 14 steps F fell by 0.10 eV, E0 ended at −737.9079 eV, and the largest force ended at 0.061 eV/Å. The relaxation and the second sampling of k took 106 min of wall time on 16 CPU cores.

Its atoms are N 1 to 32, Al 33 to 47, S 48 to 51, K 52 to 59 and Ti 60 to 72. These are the relaxed atoms nearest to the defect, and any others that moved far.

| Atom | From the defect (Å) | Offset x, y, z (Å) | Moved (Å) |
|---|---|---|---|
| Ti66 (the defect's) | 0.00 | 0.00 0.00 0.00 | 0.02 |
| N8 | 1.92 | 0.01 −1.83 −0.56 | 0.07 |
| N32 | 1.92 | −1.61 0.79 −0.68 | 0.10 |
| N16 | 1.92 | 1.62 0.78 −0.68 | 0.11 |
| S50 | 2.25 | −0.01 0.05 2.25 | 0.07 |
| Al37 | 3.14 | −3.14 −0.04 0.06 | 0.08 |
| Ti65 | 3.28 | 1.56 2.59 −1.27 | 0.03 |
| Ti72 | 3.28 | −1.55 2.59 −1.27 | 0.04 |
| K56 | 3.33 | 0.00 0.00 −3.33 | 0.17 |
| N24 | 3.49 | 0.01 3.44 −0.54 | 0.07 |
| K55 | 3.62 | −1.56 −2.62 1.96 | 0.07 |
| K59 | 3.62 | 1.56 −2.61 1.96 | 0.07 |
| S48 | 3.90 | 3.14 0.01 2.32 | 0.01 |
| K52 | 4.44 | −3.14 0.00 −3.15 | 0.03 |

E_defect − E_perfect = −737.9079 − (−731.9724) = −5.935 eV.

With the second sampling of k the same atoms gave this.

```
   1 F= -.73794088E+03 E0= -.73791062E+03  d E =-.605207E-01
```

There the difference is −737.9106 − (−731.9761) = −5.935 eV, which is the one used, as that mesh is denser. The error bar is √(0.001² + 0.004²), which is rounded to 0.01 eV.

Against the pure elements, E_f = −5.935 − (−12.696) + (−6.668) = 0.09 ± 0.01 eV. It becomes 0.09 − (−3.93) + (−3.33) = 0.70 eV when S-rich and 0.09 − (−3.93) + (−3.33) = 0.70 eV when S-poor.

#### The Al vacancy, on site Al5

##### Charge 0

VASP printed this energy after each step of the relaxation, in eV, and then these last iterations.

```
   1 F= -.71778514E+03 E0= -.71774792E+03  d E =-.744388E-01
   1 F= -.71767767E+03 E0= -.71764425E+03  d E =-.668537E-01
   1 F= -.71805154E+03 E0= -.71801910E+03  d E =-.648733E-01
   1 F= -.71819509E+03 E0= -.71817158E+03  d E =-.470111E-01
   1 F= -.71851809E+03 E0= -.71849642E+03  d E =-.433331E-01
   1 F= -.71831129E+03 E0= -.71828908E+03  d E =-.444101E-01
   1 F= -.71870067E+03 E0= -.71867985E+03  d E =-.416500E-01
   1 F= -.71866244E+03 E0= -.71863917E+03  d E =-.465471E-01
   1 F= -.71875772E+03 E0= -.71874109E+03  d E =-.332564E-01
   1 F= -.71873069E+03 E0= -.71870825E+03  d E =-.448659E-01
   1 F= -.71875605E+03 E0= -.71873521E+03  d E =-.416717E-01

       N       E                     dE             d eps       ncg     rms          rms(c)
DAV:   1    -0.718756068074E+03   -0.71876E+03   -0.70335E-04  3430   0.912E-02    0.946E-02
DAV:   2    -0.718756064547E+03    0.35272E-05   -0.19687E-04  3232   0.431E-02    0.794E-02
DAV:   3    -0.718756050826E+03    0.13720E-04   -0.52494E-05  3088   0.195E-02
   1 F= -.71875605E+03 E0= -.71873521E+03  d E =-.416717E-01

  free  energy   TOTEN  =      -718.75605083 eV
  energy  without entropy=     -718.71437911  energy(sigma->0) =     -718.73521497
```

It started from PET-MAD's structure, slightly shaken. In 11 steps F fell by 0.97 eV, E0 ended at −718.7352 eV, and the largest force ended at 0.102 eV/Å. The relaxation took 450 min of wall time on 16 CPU cores.

Its atoms are N 1 to 32, Al 33 to 47, S 48 to 51, K 52 to 59 and Ti 60 to 71. These are the relaxed atoms nearest to the defect, and any others that moved far.

| Atom | From the defect (Å) | Offset x, y, z (Å) | Moved (Å) |
|---|---|---|---|
| N8 | 1.76 | 0.02 −1.57 −0.81 | 0.31 |
| S50 | 2.51 | 0.00 −0.23 2.50 | 0.29 |
| N32 | 2.68 | −2.33 0.96 −0.91 | 0.83 |
| N16 | 2.71 | 2.36 0.97 −0.92 | 0.86 |
| K56 | 2.74 | 0.01 0.23 −2.73 | 0.52 |
| Al37 | 3.16 | 3.14 −0.36 0.12 | 0.37 |
| Ti65 | 3.22 | −1.43 −2.56 −1.32 | 0.20 |
| N24 | 3.22 | 0.01 3.19 −0.49 | 0.31 |
| Ti71 | 3.23 | 1.46 −2.56 −1.32 | 0.18 |
| K59 | 3.39 | −1.58 2.38 1.81 | 0.24 |
| K55 | 3.40 | 1.58 2.39 1.82 | 0.23 |
| S48 | 3.92 | −3.14 −0.23 2.33 | 0.22 |
| S49 | 4.67 | −1.56 −2.44 −3.66 | 0.26 |
| K52 | 4.67 | −3.13 0.17 −3.46 | 0.36 |

These pairs are much closer than any of their kind in the perfect crystal: N–N at 1.59 Å.

E_defect − E_perfect = −718.7352 − (−731.9724) = 13.237 eV.

The error bar lacks the part for the sampling of k, which wasn't measured. The error bar is √(0.000² + 0.055²), which is rounded to 0.06 eV.

Against the pure elements, E_f = 13.237 + (−6.668) = 6.57 ± 0.06 eV. It becomes 6.57 + (−3.33) = 3.24 eV when S-rich and 6.57 + (−3.33) = 3.24 eV when S-poor.

#### The Al interstitial, from void 1

##### Charge 0

VASP printed this energy after each step of the relaxation, in eV, and then these last iterations.

```
   1 F= -.73925560E+03 E0= -.73922241E+03  d E =-.663791E-01
   1 F= -.73918844E+03 E0= -.73915810E+03  d E =-.739188E+03
   2 F= -.73935105E+03 E0= -.73931903E+03  d E =-.739351E+03
   3 F= -.73934986E+03 E0= -.73931925E+03  d E =-.739350E+03
   4 F= -.73937416E+03 E0= -.73934310E+03  d E =-.739374E+03
   5 F= -.73937184E+03 E0= -.73934052E+03  d E =-.739372E+03
   6 F= -.73938116E+03 E0= -.73935007E+03  d E =-.739381E+03
   7 F= -.73938089E+03 E0= -.73934960E+03  d E =-.739381E+03
   8 F= -.73938285E+03 E0= -.73935178E+03  d E =-.739383E+03
   1 F= -.73938283E+03 E0= -.73935176E+03  d E =-.621503E-01

       N       E                     dE             d eps       ncg     rms          rms(c)
...
DAV:   5    -0.739409476330E+03    0.23256E-01   -0.30926E-01  6256   0.130E+00    0.820E-01
DAV:   6    -0.739386469337E+03    0.23007E-01   -0.46486E-02  6010   0.770E-01    0.467E-01
DAV:   7    -0.739383633481E+03    0.28359E-02   -0.30487E-02  5856   0.384E-01    0.282E-01
DAV:   8    -0.739383221477E+03    0.41200E-03   -0.71360E-03  6568   0.300E-01    0.187E-01
DAV:   9    -0.739382931686E+03    0.28979E-03   -0.25925E-03  6190   0.217E-01    0.106E-01
DAV:  10    -0.739382833073E+03    0.98613E-04   -0.77828E-04  4936   0.860E-02
   1 F= -.73938283E+03 E0= -.73935176E+03  d E =-.621503E-01

  free  energy   TOTEN  =      -739.38283307 eV
  energy  without entropy=     -739.32068279  energy(sigma->0) =     -739.35175793
```

It started from PET-MAD's structure, slightly shaken. In 10 steps F fell by 0.13 eV, E0 ended at −739.3518 eV, and the largest force ended at 0.039 eV/Å. The relaxation and the second sampling of k took 244 min of wall time on 16 CPU cores.

Its atoms are N 1 to 32, Al 33 to 49, S 50 to 53, K 54 to 61 and Ti 62 to 73. These are the relaxed atoms nearest to the defect, and any others that moved far.

| Atom | From the defect (Å) | Offset x, y, z (Å) | Moved (Å) |
|---|---|---|---|
| Al49 (the defect's) | 0.00 | 0.00 0.00 0.00 |  |
| N9 | 1.94 | 0.00 −1.67 −0.99 | 0.14 |
| N1 | 1.97 | −1.47 0.84 −1.01 | 0.14 |
| N17 | 1.97 | 1.47 0.84 −1.01 | 0.16 |
| Ti70 | 2.75 | 0.00 1.77 −2.10 | 0.15 |
| Ti62 | 2.78 | −1.63 −0.92 −2.06 | 0.16 |
| Ti68 | 2.79 | 1.65 −0.92 −2.05 | 0.15 |
| K60 | 3.25 | −1.59 −2.62 1.11 | 0.10 |
| K56 | 3.26 | 1.59 −2.62 1.11 | 0.10 |
| N18 | 3.37 | −0.01 0.02 −3.37 | 0.04 |
| N25 | 3.69 | 0.00 3.51 −1.15 | 0.06 |
| Ti64 | 4.03 | 0.01 −3.54 −1.93 | 0.04 |
| K54 | 4.26 | −1.52 −0.03 3.98 | 0.12 |
| K58 | 4.26 | 1.52 −0.03 3.98 | 0.11 |

E_defect − E_perfect = −739.3518 − (−731.9724) = −7.379 eV.

With the second sampling of k the same atoms gave this.

```
   1 F= -.73937633E+03 E0= -.73935110E+03  d E =-.504708E-01
```

There the difference is −739.3511 − (−731.9761) = −7.375 eV, which is the one used, as that mesh is denser. The error bar is √(0.004² + 0.000²), which is rounded to 0.01 eV.

Against the pure elements, E_f = −7.375 − (−6.668) = −0.71 ± 0.01 eV. It becomes −0.71 − (−3.33) = 2.62 eV when S-rich and −0.71 − (−3.33) = 2.62 eV when S-poor.

#### The Al-on-K antisite, on site K3

##### Charge 0

VASP printed this energy after each step of the relaxation, in eV, and then these last iterations.

```
   1 F= -.73187202E+03 E0= -.73183973E+03  d E =-.645904E-01
   1 F= -.73181197E+03 E0= -.73178367E+03  d E =-.731812E+03
   2 F= -.73195011E+03 E0= -.73191949E+03  d E =-.731950E+03
   3 F= -.73194683E+03 E0= -.73191891E+03  d E =-.731947E+03
   4 F= -.73197226E+03 E0= -.73194363E+03  d E =-.731972E+03
   5 F= -.73196677E+03 E0= -.73193809E+03  d E =-.731967E+03
   6 F= -.73197880E+03 E0= -.73195011E+03  d E =-.731979E+03
   7 F= -.73197793E+03 E0= -.73194961E+03  d E =-.731978E+03
   8 F= -.73198042E+03 E0= -.73195201E+03  d E =-.731980E+03
   9 F= -.73198034E+03 E0= -.73195194E+03  d E =-.731980E+03
  10 F= -.73198091E+03 E0= -.73195273E+03  d E =-.731981E+03
   1 F= -.73197933E+03 E0= -.73195138E+03  d E =-.558925E-01
   1 F= -.73198099E+03 E0= -.73195298E+03  d E =-.560223E-01

       N       E                     dE             d eps       ncg     rms          rms(c)
...
DAV:   4    -0.731981284034E+03    0.14397E+00   -0.83895E-01  6296   0.220E+00    0.712E-01
DAV:   5    -0.731981941810E+03   -0.65778E-03   -0.60610E-02  6272   0.917E-01    0.383E-01
DAV:   6    -0.731981639672E+03    0.30214E-03   -0.19637E-02  6536   0.451E-01    0.278E-01
DAV:   7    -0.731981254501E+03    0.38517E-03   -0.70320E-03  6440   0.271E-01    0.164E-01
DAV:   8    -0.731981114869E+03    0.13963E-03   -0.43552E-03  6496   0.186E-01    0.113E-01
DAV:   9    -0.731980993579E+03    0.12129E-03   -0.10009E-03  4984   0.940E-02
   1 F= -.73198099E+03 E0= -.73195298E+03  d E =-.560223E-01

  free  energy   TOTEN  =      -731.98099358 eV
  energy  without entropy=     -731.92497127  energy(sigma->0) =     -731.95298242
```

It started from PET-MAD's structure, slightly shaken. In 13 steps F fell by 0.11 eV, E0 ended at −731.9530 eV, and the largest force ended at 0.023 eV/Å. The relaxation and the second sampling of k took 139 min of wall time on 16 CPU cores.

Its atoms are N 1 to 32, Al 33 to 49, S 50 to 53, K 54 to 60 and Ti 61 to 72. These are the relaxed atoms nearest to the defect, and any others that moved far.

| Atom | From the defect (Å) | Offset x, y, z (Å) | Moved (Å) |
|---|---|---|---|
| Al49 (the defect's) | 0.00 | 0.00 0.00 0.00 | 1.07 |
| N17 | 1.91 | 0.00 −1.66 −0.95 | 0.16 |
| N9 | 1.92 | 1.46 0.84 −0.92 | 0.18 |
| N25 | 1.92 | −1.47 0.84 −0.92 | 0.16 |
| Ti61 | 2.70 | 0.00 1.80 −2.01 | 0.15 |
| Ti69 | 2.76 | −1.63 −0.92 −2.03 | 0.13 |
| Ti63 | 2.77 | 1.64 −0.92 −2.03 | 0.11 |
| N26 | 3.32 | −0.01 0.04 −3.31 | 0.04 |
| K56 | 3.34 | 3.14 −0.22 1.12 | 0.18 |
| N1 | 3.72 | −0.01 3.54 −1.13 | 0.07 |
| Ti67 | 3.93 | 0.00 −3.49 −1.81 | 0.10 |
| S53 | 4.05 | −1.57 −0.06 3.73 | 0.02 |
| S51 | 4.05 | 1.56 −0.06 3.73 | 0.02 |
| N2 | 4.45 | 1.55 −2.62 −3.24 | 0.06 |

E_defect − E_perfect = −731.9530 − (−731.9724) = 0.019 eV.

With the second sampling of k the same atoms gave this.

```
   1 F= -.73198206E+03 E0= -.73196356E+03  d E =-.369964E-01
```

There the difference is −731.9636 − (−731.9761) = 0.012 eV, which is the one used, as that mesh is denser. The error bar is √(0.007² + 0.001²), which is rounded to 0.01 eV.

Against the pure elements, E_f = 0.012 + (−5.710) − (−6.668) = 0.97 ± 0.01 eV. It becomes 0.97 + (−1.14) − (−3.33) = 3.16 eV when S-rich and 0.97 + (−0.61) − (−3.33) = 3.69 eV when S-poor.

#### The Al-on-Ti antisite, on site Ti6

##### Charge 0

VASP printed this energy after each step of the relaxation, in eV, and then these last iterations.

```
   1 F= -.72505499E+03 E0= -.72503180E+03  d E =-.463947E-01
   1 F= -.72498674E+03 E0= -.72496575E+03  d E =-.419680E-01
   1 F= -.72513959E+03 E0= -.72511989E+03  d E =-.393973E-01
   1 F= -.72513843E+03 E0= -.72511942E+03  d E =-.380280E-01
   1 F= -.72515515E+03 E0= -.72513556E+03  d E =-.391791E-01
   1 F= -.72515330E+03 E0= -.72513384E+03  d E =-.389164E-01
   1 F= -.72515703E+03 E0= -.72513788E+03  d E =-.382983E-01
   1 F= -.72515675E+03 E0= -.72513835E+03  d E =-.368040E-01
   1 F= -.72515764E+03 E0= -.72513808E+03  d E =-.391268E-01

       N       E                     dE             d eps       ncg     rms          rms(c)
...
DAV:  12    -0.725163843980E+03    0.51362E-02   -0.69914E-03  5288   0.304E-01    0.322E-01
DAV:  13    -0.725158545202E+03    0.52988E-02   -0.14566E-03  5264   0.241E-01    0.197E-01
DAV:  14    -0.725157754754E+03    0.79045E-03   -0.28556E-03  5488   0.217E-01    0.151E-01
DAV:  15    -0.725158007293E+03   -0.25254E-03   -0.24160E-03  4744   0.976E-02    0.144E-01
DAV:  16    -0.725157672776E+03    0.33452E-03   -0.99952E-05  2848   0.478E-02    0.910E-02
DAV:  17    -0.725157638635E+03    0.34142E-04   -0.86250E-05  2680   0.271E-02
   1 F= -.72515764E+03 E0= -.72513808E+03  d E =-.391268E-01

  free  energy   TOTEN  =      -725.15763863 eV
  energy  without entropy=     -725.11851183  energy(sigma->0) =     -725.13807523
```

It started from PET-MAD's structure, slightly shaken. In 9 steps F fell by 0.10 eV, E0 ended at −725.1381 eV, and the largest force ended at 0.022 eV/Å. The relaxation and the second sampling of k took 132 min of wall time on 16 CPU cores.

Its atoms are N 1 to 32, Al 33 to 49, S 50 to 53, K 54 to 61 and Ti 62 to 72. These are the relaxed atoms nearest to the defect, and any others that moved far.

| Atom | From the defect (Å) | Offset x, y, z (Å) | Moved (Å) |
|---|---|---|---|
| Al49 (the defect's) | 0.00 | 0.00 0.00 0.00 | 0.07 |
| N32 | 1.84 | 0.00 −1.75 0.58 | 0.02 |
| N24 | 1.89 | 1.56 0.89 0.57 | 0.02 |
| N8 | 1.89 | −1.56 0.89 0.57 | 0.02 |
| S53 | 2.37 | 0.00 0.03 −2.37 | 0.02 |
| K61 | 2.98 | 0.00 0.02 2.98 | 0.09 |
| Ti67 | 3.14 | −3.14 0.03 −0.03 | 0.05 |
| Al37 | 3.23 | −1.54 −2.59 1.14 | 0.06 |
| Al45 | 3.23 | 1.55 −2.59 1.14 | 0.06 |
| N16 | 3.56 | 0.00 3.51 0.60 | 0.03 |
| K54 | 3.59 | −1.56 −2.61 −1.91 | 0.07 |
| K58 | 3.59 | 1.57 −2.61 −1.91 | 0.07 |
| S51 | 3.97 | 3.14 0.03 −2.43 | 0.06 |
| K57 | 4.38 | 3.14 0.02 3.05 | 0.03 |

E_defect − E_perfect = −725.1381 − (−731.9724) = 6.834 eV.

With the second sampling of k the same atoms gave this.

```
   1 F= -.72511573E+03 E0= -.72509062E+03  d E =-.502172E-01
```

There the difference is −725.0906 − (−731.9761) = 6.885 eV, which is the one used, as that mesh is denser. The error bar is √(0.051² + 0.000²), which is rounded to 0.05 eV.

Against the pure elements, E_f = 6.885 + (−12.696) − (−6.668) = 0.86 ± 0.05 eV. It becomes 0.86 + (−3.93) − (−3.33) = 0.26 eV when S-rich and 0.86 + (−3.93) − (−3.33) = 0.26 eV when S-poor.

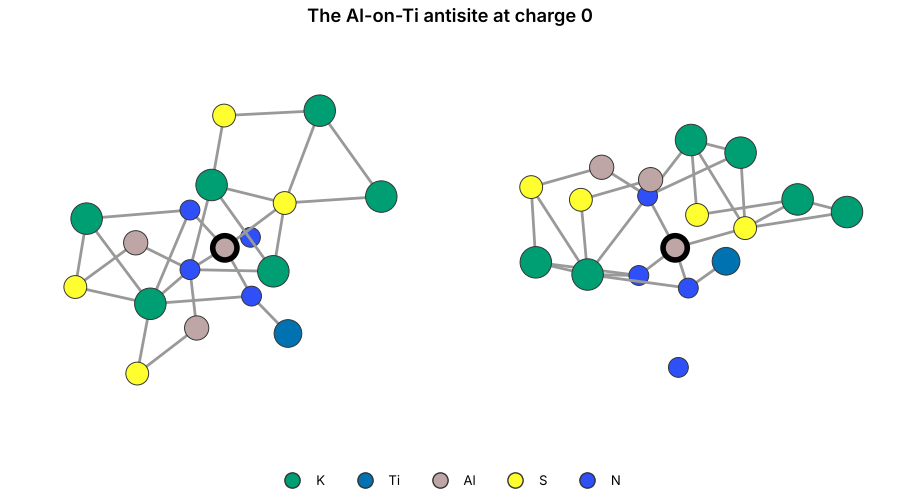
The relaxed atoms within 5.3 Å of the Al-on-Ti antisite at charge 0, in two views. The defect's own atom has a thick black ring. No atom here has moved over 0.1 Å.

#### The S vacancy, on site S1

##### Charge 0

VASP printed this energy after each step of the relaxation, in eV, and then these last iterations.

```
   1 F= -.72037442E+03 E0= -.72034029E+03  d E =-.682556E-01
   1 F= -.72029066E+03 E0= -.72026452E+03  d E =-.720291E+03
   2 F= -.72054803E+03 E0= -.72051719E+03  d E =-.720548E+03
   3 F= -.72052965E+03 E0= -.72050724E+03  d E =-.720530E+03
   4 F= -.72058757E+03 E0= -.72056398E+03  d E =-.720588E+03
   5 F= -.72060859E+03 E0= -.72058353E+03  d E =-.720609E+03
   6 F= -.72063016E+03 E0= -.72060744E+03  d E =-.720630E+03
   7 F= -.72064706E+03 E0= -.72062629E+03  d E =-.720647E+03
   8 F= -.72065548E+03 E0= -.72063486E+03  d E =-.720655E+03
   9 F= -.72066726E+03 E0= -.72064598E+03  d E =-.720667E+03
  10 F= -.72067023E+03 E0= -.72064903E+03  d E =-.720670E+03
  11 F= -.72067265E+03 E0= -.72065205E+03  d E =-.720673E+03
  12 F= -.72067440E+03 E0= -.72065369E+03  d E =-.720674E+03
  13 F= -.72067440E+03 E0= -.72065345E+03  d E =-.720674E+03
  14 F= -.72067482E+03 E0= -.72065395E+03  d E =-.720675E+03
  15 F= -.72063785E+03 E0= -.72061720E+03  d E =-.720638E+03
  16 F= -.72067467E+03 E0= -.72065412E+03  d E =-.720675E+03
  17 F= -.72067100E+03 E0= -.72065058E+03  d E =-.720671E+03
   1 F= -.72067088E+03 E0= -.72065045E+03  d E =-.408489E-01

       N       E                     dE             d eps       ncg     rms          rms(c)
DAV:   1    -0.720673632812E+03   -0.72067E+03   -0.10352E-02  6424   0.376E-01    0.241E-01
DAV:   2    -0.720733813136E+03   -0.60180E-01   -0.22522E-01  6808   0.135E+00    0.136E+00
DAV:   3    -0.720668891821E+03    0.64921E-01   -0.10262E-01  6648   0.110E+00    0.766E-02
DAV:   4    -0.720670859252E+03   -0.19674E-02   -0.50548E-03  5712   0.150E-01    0.386E-02
DAV:   5    -0.720670875292E+03   -0.16040E-04   -0.33608E-04  3776   0.491E-02
   1 F= -.72067088E+03 E0= -.72065045E+03  d E =-.408489E-01

  free  energy   TOTEN  =      -720.67087529 eV
  energy  without entropy=     -720.63002643  energy(sigma->0) =     -720.65045086
```

It started from PET-MAD's structure, slightly shaken. In 19 steps F fell by 0.30 eV, E0 ended at −720.6504 eV, and the largest force ended at 0.135 eV/Å. The relaxation and the second sampling of k took 72 min of wall time on 16 CPU cores.

Its atoms are N 1 to 32, Al 33 to 48, S 49 to 51, K 52 to 59 and Ti 60 to 71. These are the relaxed atoms nearest to the defect, and any others that moved far.

| Atom | From the defect (Å) | Offset x, y, z (Å) | Moved (Å) |
|---|---|---|---|
| Al45 | 2.40 | 0.01 0.03 −2.40 | 0.09 |
| K57 | 2.99 | −1.55 0.00 2.56 | 0.05 |
| K53 | 3.01 | 1.58 0.01 2.56 | 0.04 |
| K55 | 3.09 | 1.57 2.62 −0.44 | 0.00 |
| K59 | 3.10 | −1.57 2.63 −0.45 | 0.01 |
| S49 | 3.13 | −3.13 −0.01 −0.03 | 0.02 |
| N8 | 3.39 | 0.01 −1.77 −2.90 | 0.03 |
| N32 | 3.45 | −1.57 0.84 −2.95 | 0.03 |
| N16 | 3.45 | 1.59 0.84 −2.95 | 0.03 |
| Al37 | 3.90 | −3.13 0.01 −2.33 | 0.02 |
| N24 | 4.56 | 0.00 3.50 −2.93 | 0.02 |
| Ti65 | 4.71 | 1.57 2.61 −3.59 | 0.03 |
| Ti71 | 4.72 | −1.57 2.62 −3.60 | 0.04 |
| N31 | 4.91 | 0.02 1.09 4.79 | 0.03 |

E_defect − E_perfect = −720.6504 − (−731.9724) = 11.322 eV.

With the second sampling of k the same atoms gave this.

```
   1 F= -.72067966E+03 E0= -.72066138E+03  d E =-.365524E-01
```

There the difference is −720.6614 − (−731.9761) = 11.315 eV, which is the one used, as that mesh is denser. The error bar is √(0.007² + 0.010²), which is rounded to 0.01 eV.

Against the pure elements, E_f = 11.315 + (−7.878) = 3.44 ± 0.01 eV. It becomes 3.44 + (−1.09) = 2.35 eV when S-rich and 3.44 + (−2.16) = 1.28 eV when S-poor.

#### The S interstitial, from void 3

##### Charge 0

VASP printed this energy after each step of the relaxation, in eV, and then these last iterations.

```
   1 F= -.73949603E+03 E0= -.73945621E+03  d E =-.796405E-01
   1 F= -.73952376E+03 E0= -.73948955E+03  d E =-.739524E+03
   2 F= -.74003470E+03 E0= -.74000219E+03  d E =-.740035E+03
   3 F= -.73995518E+03 E0= -.73991990E+03  d E =-.739955E+03
   4 F= -.74013691E+03 E0= -.74010466E+03  d E =-.740137E+03
   5 F= -.74012412E+03 E0= -.74009233E+03  d E =-.740124E+03
   6 F= -.74016146E+03 E0= -.74012841E+03  d E =-.740161E+03
   7 F= -.74016529E+03 E0= -.74013107E+03  d E =-.740165E+03
   8 F= -.74017112E+03 E0= -.74013600E+03  d E =-.740171E+03
   9 F= -.74017125E+03 E0= -.74013694E+03  d E =-.740171E+03
  10 F= -.74017845E+03 E0= -.74014386E+03  d E =-.740178E+03
  11 F= -.74017741E+03 E0= -.74014377E+03  d E =-.740177E+03
  12 F= -.74018520E+03 E0= -.74015149E+03  d E =-.740185E+03
  13 F= -.74018359E+03 E0= -.74014915E+03  d E =-.740184E+03
  14 F= -.74019224E+03 E0= -.74015802E+03  d E =-.740192E+03
  15 F= -.74019234E+03 E0= -.74015896E+03  d E =-.740192E+03
  16 F= -.74019783E+03 E0= -.74016402E+03  d E =-.740198E+03
  17 F= -.74019186E+03 E0= -.74015823E+03  d E =-.740192E+03
  18 F= -.74020211E+03 E0= -.74016838E+03  d E =-.740202E+03
  19 F= -.74019605E+03 E0= -.74016235E+03  d E =-.740196E+03
  20 F= -.74020188E+03 E0= -.74016817E+03  d E =-.740202E+03
   1 F= -.74020191E+03 E0= -.74016754E+03  d E =-.687334E-01

       N       E                     dE             d eps       ncg     rms          rms(c)
...
DAV:   6    -0.740213268073E+03    0.11455E-02   -0.17094E-01  5992   0.116E+00    0.103E+00
DAV:   7    -0.740215631610E+03   -0.23635E-02   -0.22241E-01  6096   0.723E-01    0.132E+00
DAV:   8    -0.740206340764E+03    0.92908E-02   -0.21314E-01  5680   0.629E-01    0.875E-01
DAV:   9    -0.740200215189E+03    0.61256E-02   -0.26628E-02  5592   0.402E-01    0.169E-01
DAV:  10    -0.740201826902E+03   -0.16117E-02   -0.75039E-03  5016   0.188E-01    0.262E-01
DAV:  11    -0.740201905798E+03   -0.78896E-04   -0.97827E-04  4920   0.703E-02
   1 F= -.74020191E+03 E0= -.74016754E+03  d E =-.687334E-01

  free  energy   TOTEN  =      -740.20190580 eV
  energy  without entropy=     -740.13317236  energy(sigma->0) =     -740.16753908
```

It started from PET-MAD's structure, slightly shaken. In 22 steps F fell by 0.71 eV, E0 ended at −740.1675 eV, and the largest force ended at 0.091 eV/Å. The relaxation and the second sampling of k took 244 min of wall time on 16 CPU cores.

Its atoms are N 1 to 32, Al 33 to 48, S 49 to 53, K 54 to 61 and Ti 62 to 73. These are the relaxed atoms nearest to the defect, and any others that moved far.

| Atom | From the defect (Å) | Offset x, y, z (Å) | Moved (Å) |
|---|---|---|---|
| S53 (the defect's) | 0.00 | 0.00 0.00 0.00 |  |
| Ti72 | 2.33 | −0.32 −0.26 2.29 | 0.85 |
| K61 | 2.89 | −0.68 0.08 −2.81 | 0.29 |
| K59 | 3.20 | −0.64 −3.13 0.20 | 0.78 |
| K55 | 3.22 | −0.60 3.15 0.37 | 0.31 |
| N31 | 3.26 | 1.23 −1.23 2.76 | 0.26 |
| N7 | 3.27 | −0.37 1.51 2.88 | 0.26 |
| K57 | 3.46 | 2.38 0.08 −2.51 | 0.39 |
| N15 | 3.47 | −1.94 −1.25 2.60 | 0.12 |
| S51 | 3.73 | 0.93 −2.58 −2.53 | 0.36 |
| S49 | 3.85 | 0.90 2.77 −2.53 | 0.35 |
| N23 | 4.21 | 2.78 1.46 2.80 | 0.18 |
| Al36 | 4.25 | 1.23 2.31 3.36 | 0.19 |
| Ti66 | 4.33 | 2.81 −0.33 3.28 | 0.20 |
| Al45 | 5.51 | 0.98 −2.59 −4.76 | 0.30 |
| N32 | 5.76 | −0.59 −1.79 −5.44 | 0.35 |
| N16 | 6.27 | 2.54 −1.79 −5.44 | 0.35 |

E_defect − E_perfect = −740.1675 − (−731.9724) = −8.195 eV.

With the second sampling of k the same atoms gave this.

```
   1 F= -.74023651E+03 E0= -.74020971E+03  d E =-.536077E-01
```

There the difference is −740.2097 − (−731.9761) = −8.234 eV, which is the one used, as that mesh is denser. The error bar is √(0.039² + 0.003²), which is rounded to 0.04 eV.

Against the pure elements, E_f = −8.234 − (−7.878) = −0.36 ± 0.04 eV. It becomes −0.36 − (−1.09) = 0.74 eV when S-rich and −0.36 − (−2.16) = 1.80 eV when S-poor.

#### The S-on-N antisite, on site N1

##### Charge 0

VASP printed this energy after each step of the relaxation, in eV, and then these last iterations.

```
   1 F= -.73165027E+03 E0= -.73162707E+03  d E =-.464056E-01
   1 F= -.73156002E+03 E0= -.73153573E+03  d E =-.731560E+03
   2 F= -.73175469E+03 E0= -.73173340E+03  d E =-.731755E+03
   3 F= -.73174179E+03 E0= -.73172138E+03  d E =-.731742E+03
   4 F= -.73179556E+03 E0= -.73177368E+03  d E =-.731796E+03
   5 F= -.73177991E+03 E0= -.73175849E+03  d E =-.731780E+03
   6 F= -.73180990E+03 E0= -.73178828E+03  d E =-.731810E+03
   7 F= -.73181090E+03 E0= -.73178922E+03  d E =-.731811E+03
   8 F= -.73182019E+03 E0= -.73179842E+03  d E =-.731820E+03
   9 F= -.73182857E+03 E0= -.73180673E+03  d E =-.731829E+03
  10 F= -.73183882E+03 E0= -.73181750E+03  d E =-.731839E+03
  11 F= -.73184812E+03 E0= -.73182679E+03  d E =-.731848E+03
  12 F= -.73185339E+03 E0= -.73183229E+03  d E =-.731853E+03
  13 F= -.73185626E+03 E0= -.73183574E+03  d E =-.731856E+03
  14 F= -.73185857E+03 E0= -.73183768E+03  d E =-.731859E+03
  15 F= -.73186078E+03 E0= -.73183948E+03  d E =-.731861E+03
  16 F= -.73186271E+03 E0= -.73184125E+03  d E =-.731863E+03
  17 F= -.73186411E+03 E0= -.73184253E+03  d E =-.731864E+03
  18 F= -.73186344E+03 E0= -.73184196E+03  d E =-.731863E+03
   1 F= -.73186472E+03 E0= -.73184371E+03  d E =-.420152E-01

       N       E                     dE             d eps       ncg     rms          rms(c)
...
DAV:   5    -0.731888443867E+03    0.54942E-01   -0.10695E-01  5912   0.142E+00    0.840E-01
DAV:   6    -0.731871269333E+03    0.17175E-01   -0.80502E-02  5896   0.659E-01    0.544E-01
DAV:   7    -0.731865026364E+03    0.62430E-02   -0.26174E-02  6320   0.494E-01    0.308E-01
DAV:   8    -0.731864852026E+03    0.17434E-03   -0.11965E-02  5768   0.386E-01    0.193E-01
DAV:   9    -0.731864667484E+03    0.18454E-03   -0.31463E-03  5760   0.196E-01    0.127E-01
DAV:  10    -0.731864718458E+03   -0.50974E-04   -0.14252E-03  5496   0.119E-01
   1 F= -.73186472E+03 E0= -.73184371E+03  d E =-.420152E-01

  free  energy   TOTEN  =      -731.86471846 eV
  energy  without entropy=     -731.82270331  energy(sigma->0) =     -731.84371088
```

It started from PET-MAD's structure, slightly shaken. In 20 steps F fell by 0.21 eV, E0 ended at −731.8437 eV, and the largest force ended at 0.021 eV/Å. The relaxation and the second sampling of k took 203 min of wall time on 16 CPU cores.

Its atoms are N 1 to 31, Al 32 to 47, S 48 to 52, K 53 to 60 and Ti 61 to 72. These are the relaxed atoms nearest to the defect, and any others that moved far.

| Atom | From the defect (Å) | Offset x, y, z (Å) | Moved (Å) |
|---|---|---|---|
| S50 (the defect's) | 0.00 | 0.00 0.00 0.00 | 0.81 |
| Ti67 | 2.50 | 0.01 −1.84 −1.69 | 0.25 |
| Ti69 | 2.51 | −1.67 0.89 −1.65 | 0.16 |
| Ti63 | 2.51 | 1.66 0.89 −1.65 | 0.14 |
| N9 | 3.16 | −1.58 −2.61 −0.81 | 0.15 |
| N24 | 3.16 | 1.58 −2.61 −0.81 | 0.15 |
| N1 | 3.24 | 3.14 0.00 −0.78 | 0.18 |
| K59 | 3.38 | 0.00 3.07 1.41 | 1.18 |
| N2 | 3.46 | 1.54 −0.83 −2.98 | 0.15 |
| N17 | 3.46 | −1.54 −0.83 −2.98 | 0.15 |
| N25 | 3.46 | 0.00 1.77 −2.98 | 0.19 |
| K55 | 3.74 | 0.00 −3.49 1.34 | 0.12 |
| Ti61 | 3.85 | 0.00 3.47 −1.68 | 0.21 |
| K57 | 4.13 | 0.00 −0.38 4.11 | 0.48 |
| S49 | 4.84 | 1.57 2.24 3.99 | 0.38 |
| S52 | 4.84 | −1.58 2.24 3.99 | 0.38 |
| K53 | 5.50 | 3.14 −0.39 4.50 | 0.39 |
| Ti66 | 6.86 | 1.57 2.22 6.30 | 0.36 |
| Ti72 | 6.86 | −1.57 2.22 6.30 | 0.36 |
| N16 | 7.14 | 1.58 0.45 6.95 | 0.36 |
| N31 | 7.15 | −1.58 0.45 6.95 | 0.36 |
| N8 | 7.29 | 0.00 −2.17 6.96 | 0.35 |
| Al44 | 7.54 | 0.00 −0.38 7.53 | 0.36 |
| N23 | 7.63 | 0.00 3.11 6.97 | 0.36 |

E_defect − E_perfect = −731.8437 − (−731.9724) = 0.129 eV.

With the second sampling of k the same atoms gave this.

```
   1 F= -.73186079E+03 E0= -.73184150E+03  d E =-.385931E-01
```

There the difference is −731.8415 − (−731.9761) = 0.135 eV, which is the one used, as that mesh is denser. The error bar is √(0.006² + 0.003²), which is rounded to 0.01 eV.

Against the pure elements, E_f = 0.135 − (−7.878) + (−8.919) = −0.91 ± 0.01 eV. It becomes −0.91 − (−1.09) + (0.11) = 0.30 eV when S-rich and −0.91 − (−2.16) + (0.11) = 1.37 eV when S-poor.

#### The N vacancy, on site N1

##### Charge 0

VASP printed this energy after each step of the relaxation, in eV, and then these last iterations.

```
   1 F= -.72022559E+03 E0= -.72020194E+03  d E =-.473014E-01
   1 F= -.72007396E+03 E0= -.72004704E+03  d E =-.720074E+03
   2 F= -.72034141E+03 E0= -.72031972E+03  d E =-.720341E+03
   3 F= -.72032203E+03 E0= -.72030203E+03  d E =-.720322E+03
   4 F= -.72036929E+03 E0= -.72034787E+03  d E =-.720369E+03
   5 F= -.72037145E+03 E0= -.72035269E+03  d E =-.720371E+03
   6 F= -.72038051E+03 E0= -.72036013E+03  d E =-.720381E+03
   7 F= -.72038166E+03 E0= -.72036105E+03  d E =-.720382E+03
   8 F= -.72038464E+03 E0= -.72036395E+03  d E =-.720385E+03
   9 F= -.72038476E+03 E0= -.72036549E+03  d E =-.720385E+03
  10 F= -.72038667E+03 E0= -.72036830E+03  d E =-.720387E+03
  11 F= -.72038713E+03 E0= -.72036834E+03  d E =-.720387E+03
  12 F= -.72038812E+03 E0= -.72036880E+03  d E =-.720388E+03
   1 F= -.72038801E+03 E0= -.72036872E+03  d E =-.385693E-01

       N       E                     dE             d eps       ncg     rms          rms(c)
...
DAV:   6    -0.720390904742E+03    0.74860E-02   -0.63007E-02  6024   0.830E-01    0.446E-01
DAV:   7    -0.720388507126E+03    0.23976E-02   -0.26773E-02  5808   0.542E-01    0.306E-01
DAV:   8    -0.720388711645E+03   -0.20452E-03   -0.59024E-03  5700   0.187E-01    0.252E-01
DAV:   9    -0.720388057676E+03    0.65397E-03   -0.13238E-03  5096   0.185E-01    0.107E-01
DAV:  10    -0.720387991205E+03    0.66471E-04   -0.16330E-03  5432   0.141E-01    0.851E-02
DAV:  11    -0.720388005894E+03   -0.14690E-04   -0.62715E-04  4752   0.724E-02
   1 F= -.72038801E+03 E0= -.72036872E+03  d E =-.385693E-01

  free  energy   TOTEN  =      -720.38800589 eV
  energy  without entropy=     -720.34943661  energy(sigma->0) =     -720.36872125
```

It started from PET-MAD's structure, slightly shaken. In 14 steps F fell by 0.16 eV, E0 ended at −720.3687 eV, and the largest force ended at 0.038 eV/Å. The relaxation and the second sampling of k took 57 min of wall time on 16 CPU cores.

Its atoms are N 1 to 31, Al 32 to 47, S 48 to 51, K 52 to 59 and Ti 60 to 71. These are the relaxed atoms nearest to the defect, and any others that moved far.

| Atom | From the defect (Å) | Offset x, y, z (Å) | Moved (Å) |
|---|---|---|---|
| Ti66 | 2.05 | −0.01 −1.84 −0.91 | 0.12 |
| Ti62 | 2.13 | 1.66 0.91 −0.96 | 0.16 |
| Ti68 | 2.16 | −1.70 0.91 −0.96 | 0.20 |
| K58 | 2.52 | −0.02 1.41 2.09 | 0.31 |
| N2 | 2.80 | 1.55 −0.85 −2.17 | 0.05 |
| N25 | 2.81 | −0.02 1.79 −2.17 | 0.06 |
| N17 | 2.82 | −1.59 −0.85 −2.17 | 0.05 |
| N24 | 3.05 | 1.54 −2.64 0.06 | 0.05 |
| N9 | 3.06 | 1.57 2.63 0.06 | 0.04 |
| N1 | 3.12 | 3.12 0.06 0.04 | 0.07 |
| Ti67 | 3.48 | −0.02 0.08 −3.48 | 0.03 |
| Ti60 | 3.56 | −0.02 3.48 −0.74 | 0.07 |
| K54 | 4.05 | −0.02 −3.43 2.14 | 0.12 |
| N10 | 4.11 | −0.02 −3.48 −2.17 | 0.05 |

E_defect − E_perfect = −720.3687 − (−731.9724) = 11.604 eV.

With the second sampling of k the same atoms gave this.

```
   1 F= -.72037299E+03 E0= -.72034996E+03  d E =-.460462E-01
```

There the difference is −720.3500 − (−731.9761) = 11.626 eV, which is the one used, as that mesh is denser. The error bar is √(0.022² + 0.001²), which is rounded to 0.02 eV.

Against the pure elements, E_f = 11.626 + (−8.919) = 2.71 ± 0.02 eV. It becomes 2.71 + (0.11) = 2.82 eV when S-rich and 2.71 + (0.11) = 2.82 eV when S-poor.

#### The N interstitial, from void 3

##### Charge 0

VASP printed this energy after each step of the relaxation, in eV, and then these last iterations.

```
   1 F= -.73870214E+03 E0= -.73866982E+03  d E =-.646432E-01
   1 F= -.73872641E+03 E0= -.73870991E+03  d E =-.330005E-01
   1 F= -.73893575E+03 E0= -.73891729E+03  d E =-.369170E-01
   1 F= -.73893091E+03 E0= -.73890759E+03  d E =-.466334E-01
   1 F= -.73896253E+03 E0= -.73893913E+03  d E =-.468056E-01

       N       E                     dE             d eps       ncg     rms          rms(c)
...
DAV:  10    -0.738969852530E+03    0.18713E-02   -0.12399E-01  6000   0.797E-01    0.982E-01
DAV:  11    -0.738962354414E+03    0.74981E-02   -0.47603E-02  5776   0.661E-01    0.305E-01
DAV:  12    -0.738965826308E+03   -0.34719E-02   -0.11932E-02  5880   0.445E-01    0.583E-01
DAV:  13    -0.738962764331E+03    0.30620E-02   -0.38374E-03  5428   0.276E-01    0.216E-01
DAV:  14    -0.738962578315E+03    0.18602E-03   -0.15116E-03  5848   0.149E-01    0.165E-01
DAV:  15    -0.738962529662E+03    0.48653E-04   -0.90202E-04  4766   0.774E-02
   1 F= -.73896253E+03 E0= -.73893913E+03  d E =-.468056E-01

  free  energy   TOTEN  =      -738.96252966 eV
  energy  without entropy=     -738.91572408  energy(sigma->0) =     -738.93912687
```

It started from PET-MAD's structure, slightly shaken. In 5 steps F fell by 0.26 eV, E0 ended at −738.9391 eV, and the largest force ended at 0.248 eV/Å. The relaxation and the second sampling of k took 438 min of wall time on 16 CPU cores.

Its atoms are N 1 to 33, Al 34 to 49, S 50 to 53, K 54 to 61 and Ti 62 to 73. These are the relaxed atoms nearest to the defect, and any others that moved far.

| Atom | From the defect (Å) | Offset x, y, z (Å) | Moved (Å) |
|---|---|---|---|
| N33 (the defect's) | 0.00 | 0.00 0.00 0.00 |  |
| N7 | 1.45 | 0.00 0.61 1.31 | 0.09 |
| Ti72 | 1.95 | 0.01 −1.31 1.44 | 0.32 |
| K55 | 2.71 | 0.00 2.48 −1.10 | 0.47 |
| Al37 | 2.84 | 1.62 1.32 1.92 | 0.08 |
| Al45 | 2.84 | −1.61 1.33 1.92 | 0.07 |
| N15 | 3.02 | −1.61 −2.27 1.17 | 0.09 |
| N31 | 3.02 | 1.62 −2.26 1.17 | 0.09 |
| N23 | 3.45 | 3.14 0.45 1.37 | 0.10 |
| K59 | 3.66 | 3.14 1.55 −1.06 | 0.46 |
| K61 | 3.73 | 0.00 −0.57 −3.69 | 0.40 |
| Ti66 | 3.86 | −3.13 −1.34 1.82 | 0.10 |
| N30 | 3.93 | 0.01 −1.28 3.71 | 0.03 |
| N6 | 4.31 | −1.56 1.34 3.79 | 0.05 |

These pairs are much closer than any of their kind in the perfect crystal: N–N at 1.45 Å.

E_defect − E_perfect = −738.9391 − (−731.9724) = −6.967 eV.

With the second sampling of k the same atoms gave this.

```
   1 F= -.73892417E+03 E0= -.73889506E+03  d E =-.582092E-01
```

There the difference is −738.8951 − (−731.9761) = −6.919 eV, which is the one used, as that mesh is denser. The error bar is √(0.048² + 0.236²), which is rounded to 0.24 eV.

Against the pure elements, E_f = −6.919 − (−8.919) = 2.00 ± 0.24 eV. It becomes 2.00 − (0.11) = 1.89 eV when S-rich and 2.00 − (0.11) = 1.89 eV when S-poor.

#### The N-on-S antisite, on site S2

##### Charge 0

VASP printed this energy after each step of the relaxation, in eV, and then these last iterations.

```
   1 F= -.73014350E+03 E0= -.73012340E+03  d E =-.401897E-01
   1 F= -.73010196E+03 E0= -.73008159E+03  d E =-.730102E+03
   2 F= -.73021270E+03 E0= -.73019426E+03  d E =-.730213E+03
   3 F= -.73022052E+03 E0= -.73020140E+03  d E =-.730221E+03
   4 F= -.73024144E+03 E0= -.73022369E+03  d E =-.730241E+03
   5 F= -.73023666E+03 E0= -.73021918E+03  d E =-.730237E+03
   6 F= -.73024707E+03 E0= -.73022951E+03  d E =-.730247E+03
   7 F= -.73024516E+03 E0= -.73022779E+03  d E =-.730245E+03
   8 F= -.73025070E+03 E0= -.73023319E+03  d E =-.730251E+03
   9 F= -.73024647E+03 E0= -.73022928E+03  d E =-.730246E+03
  10 F= -.73025107E+03 E0= -.73023393E+03  d E =-.730251E+03
  11 F= -.73016515E+03 E0= -.73014823E+03  d E =-.730165E+03
  12 F= -.73025035E+03 E0= -.73023321E+03  d E =-.730250E+03
  13 F= -.73025063E+03 E0= -.73023355E+03  d E =-.730251E+03
   1 F= -.73024585E+03 E0= -.73022886E+03  d E =-.339870E-01

       N       E                     dE             d eps       ncg     rms          rms(c)
...
DAV:  12    -0.730247279232E+03    0.12503E-02   -0.10698E-02  5968   0.308E-01    0.321E-01
DAV:  13    -0.730245950659E+03    0.13286E-02   -0.23285E-03  6080   0.251E-01    0.130E-01
DAV:  14    -0.730246194252E+03   -0.24359E-03   -0.27616E-03  5784   0.176E-01    0.168E-01
DAV:  15    -0.730246028259E+03    0.16599E-03   -0.72390E-04  5040   0.734E-02    0.115E-01
DAV:  16    -0.730245828592E+03    0.19967E-03   -0.28947E-04  3784   0.828E-02    0.317E-02
DAV:  17    -0.730245850051E+03   -0.21459E-04   -0.28927E-04  3424   0.443E-02
   1 F= -.73024585E+03 E0= -.73022886E+03  d E =-.339870E-01

  free  energy   TOTEN  =      -730.24585005 eV
  energy  without entropy=     -730.21186301  energy(sigma->0) =     -730.22885653
```

It started from PET-MAD's structure, slightly shaken. In 15 steps F fell by 0.10 eV, E0 ended at −730.2289 eV, and the largest force ended at 0.263 eV/Å. The relaxation and the second sampling of k took 137 min of wall time on 16 CPU cores.

Its atoms are N 1 to 33, Al 34 to 49, S 50 to 52, K 53 to 60 and Ti 61 to 72. These are the relaxed atoms nearest to the defect, and any others that moved far.

| Atom | From the defect (Å) | Offset x, y, z (Å) | Moved (Å) |
|---|---|---|---|
| N33 (the defect's) | 0.00 | 0.00 0.00 0.00 | 0.18 |
| Ti72 | 1.87 | −0.01 −0.01 1.86 | 0.26 |
| K53 | 3.03 | 1.56 2.59 0.13 | 0.08 |
| K57 | 3.06 | −1.60 2.60 0.13 | 0.08 |
| K59 | 3.07 | 1.46 0.00 −2.71 | 0.15 |
| K55 | 3.11 | −1.51 0.00 −2.71 | 0.14 |
| S51 | 3.13 | 3.12 −0.05 −0.28 | 0.10 |
| N32 | 3.18 | −0.02 −1.80 2.62 | 0.15 |
| N24 | 3.21 | 1.57 0.87 2.66 | 0.13 |
| N8 | 3.23 | −1.60 0.87 2.66 | 0.12 |
| Ti66 | 3.75 | 3.13 −0.02 2.07 | 0.06 |
| N16 | 4.40 | −0.03 3.47 2.70 | 0.07 |
| Al46 | 4.45 | 1.53 −2.61 3.25 | 0.13 |
| Al38 | 4.45 | −1.56 −2.61 3.25 | 0.14 |

E_defect − E_perfect = −730.2289 − (−731.9724) = 1.744 eV.

With the second sampling of k the same atoms gave this.

```
   1 F= -.73020845E+03 E0= -.73018698E+03  d E =-.429371E-01
```

There the difference is −730.1870 − (−731.9761) = 1.789 eV, which is the one used, as that mesh is denser. The error bar is √(0.045² + 0.010²), which is rounded to 0.05 eV.

Against the pure elements, E_f = 1.789 + (−7.878) − (−8.919) = 2.83 ± 0.05 eV. It becomes 2.83 + (−1.09) − (0.11) = 1.63 eV when S-rich and 2.83 + (−2.16) − (0.11) = 0.56 eV when S-poor.

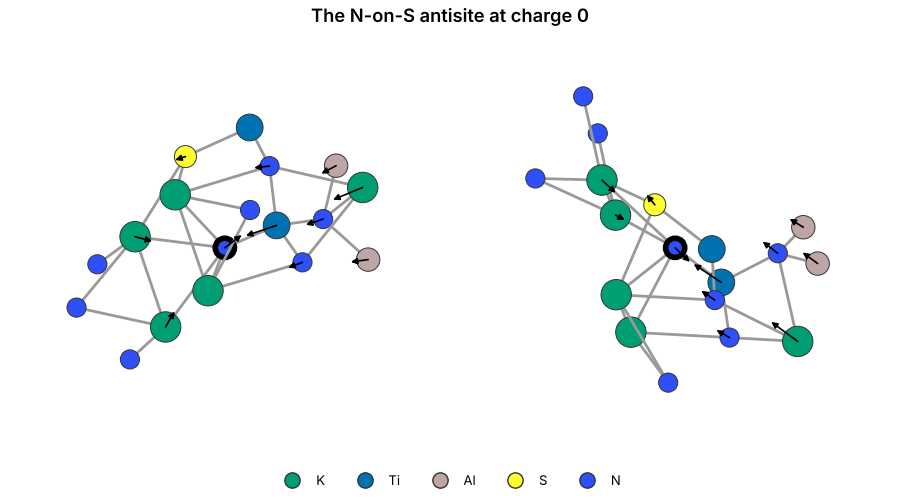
The relaxed atoms within 5.5 Å of the N-on-S antisite at charge 0, in two views. The defect's own atom has a thick black ring. An arrow starts at an atom's new place and shows the move that brought it there, 4 times enlarged, where that is over 0.1 Å.

### All the formation energies

| Defect | S-rich (eV) | S-poor (eV) | Error bar (eV) |
|---|---|---|---|
| K vacancy | 0.11 | 0.64 | 0.02 |
| K interstitial | 1.50 | 0.97 | 0.02 |
| K-on-Ti antisite | 4.02 | 3.49 | 0.01 |
| K-on-Al antisite | 2.70 | 2.17 | 0.08 |
| Ti vacancy | 3.76 | 3.76 | 0.04 |
| Ti interstitial | 6.98 | 6.98 | 0.04 |
| Ti-on-K antisite | 0.88 | 1.41 | 0.02 |
| Ti-on-Al antisite | 0.70 | 0.70 | 0.01 |
| Al vacancy | 3.24 | 3.24 | 0.06 |
| Al interstitial | 2.62 | 2.62 | 0.01 |
| Al-on-K antisite | 3.16 | 3.69 | 0.01 |
| Al-on-Ti antisite | 0.26 | 0.26 | 0.05 |
| S vacancy | 2.35 | 1.28 | 0.01 |
| S interstitial | 0.74 | 1.80 | 0.04 |
| S-on-N antisite | 0.30 | 1.37 | 0.01 |
| N vacancy | 2.82 | 2.82 | 0.02 |
| N interstitial | 1.89 | 1.89 | 0.24 |
| N-on-S antisite | 1.63 | 0.56 | 0.05 |

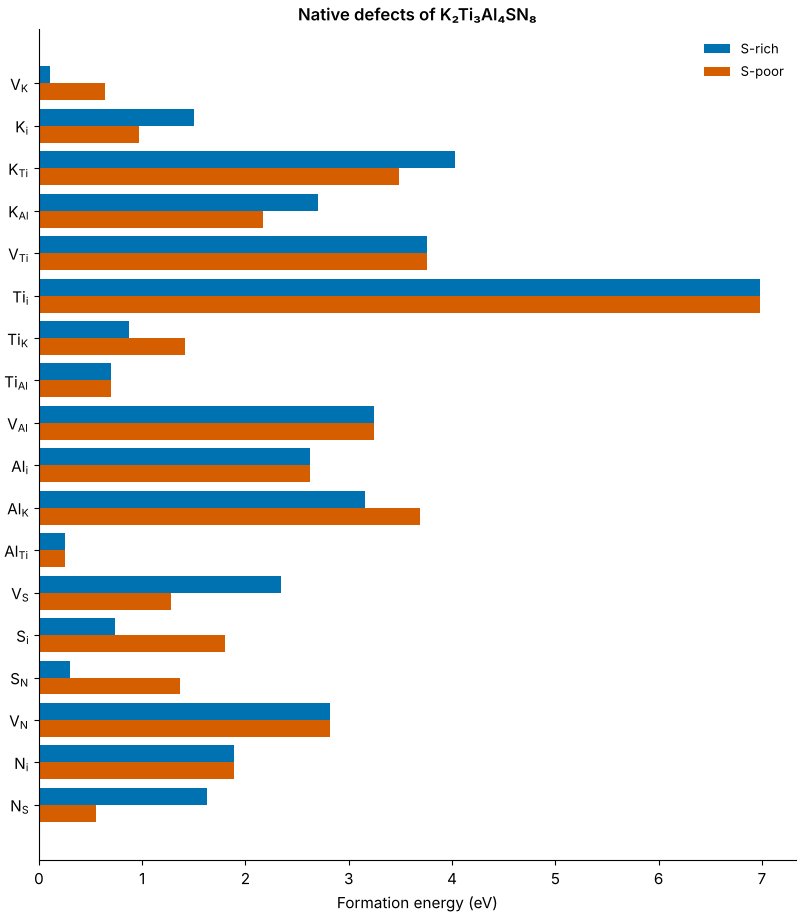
Each defect's formation energy under S-rich and S-poor conditions. V is a vacancy. A subscript i marks an interstitial. A pair of elements is an atom of the first on a site of the second.

### Disorder that keeps the composition

A set of defects that keeps the composition has an energy that depends on no chemical potential. Its members are far apart. In its error bar their changes with k add with their signs.

| Set | Defects | Their E_f against the pure elements (eV) | Sum (eV) | For each defect (eV) |
|---|---|---|---|---|
| Ti–Al exchange | Ti-on-Al antisite, Al-on-Ti antisite | (0.09) + (0.86) | 0.95 ± 0.06 | 0.48 |
| K Frenkel pair | K vacancy, K interstitial | (1.25) + (0.36) | 1.61 ± 0.03 | 0.81 |
| S–N exchange | S-on-N antisite, N-on-S antisite | (−0.91) + (2.83) | 1.92 ± 0.06 | 0.96 |
| S Frenkel pair | S vacancy, S interstitial | (3.44) + (−0.36) | 3.08 ± 0.05 | 1.54 |
| N Frenkel pair | N vacancy, N interstitial | (2.71) + (2.00) | 4.71 ± 0.25 | 2.35 |
| K–Ti exchange | K-on-Ti antisite, Ti-on-K antisite | (6.81) + (−1.91) | 4.90 ± 0.02 | 2.45 |
| Schottky set | 4 × Al vacancy, 2 × K vacancy, 8 × N vacancy, S vacancy, 3 × Ti vacancy | 4 × (6.57) + 2 × (1.25) + 8 × (2.71) + (3.44) + 3 × (7.69), with 18 atoms returned to the crystal at −1.532 each | 49.36 ± 0.24 | 2.74 |
| K–Al exchange | K-on-Al antisite, Al-on-K antisite | (4.89) + (0.97) | 5.86 ± 0.09 | 2.93 |
| Al Frenkel pair | Al vacancy, Al interstitial | (6.57) + (−0.71) | 5.86 ± 0.06 | 2.93 |
| Ti Frenkel pair | Ti vacancy, Ti interstitial | (7.69) + (3.05) | 10.74 ± 0.02 | 5.37 |

### Limits

The supercell has 72 atoms, and no larger one was tried. Each kind was calculated on one site, from one start. Clusters and impurities are left out, so the cheapest defect is only that among defects of single atoms. In 9 of the states that count the energy had nearly stopped falling, but a force of over 0.1 eV/Å was left. The error bars cover the k-points, and the unfinished relaxation, and leave out the cell's size, the functional and any lower minimum that no start found. Only one of the polymorph's orderings was used, and it stands for orderings with 76% of the weight at 300 K.
